# Simulated properties of Na3Li3In3Ga3Cu4C4, polymorph S7

The nominal charges in Na3Li3In3Ga3Cu4C4 are Na +1, Li +1, In +1, Ga +1, Cu +1 and C -4. A structure search gave the polymorphs and their orderings their names. “The learned potential” is the interatomic potential of that search. These logs supplement a report on the compound, whose other calculations supply the inputs that aren't derived here.

S7, an ordered state, as partly relaxed in r²SCAN+rVV10 with no U, in fractional coordinates:
P1; a 6.326, b 9.341, c 17.601, α 92.0, β 96.7, γ 102.2
Na 0.476 0.524 0.619
Na 0.674 0.851 0.497
Na 0.100 0.326 0.222
Na 0.578 0.256 0.224
Na 0.986 0.529 0.508
Na 0.878 0.204 0.613
Na 0.341 0.187 0.500
Na 0.946 0.006 0.363
Na 0.247 0.881 0.610
Li 0.647 0.336 0.394
Li 0.135 0.991 0.184
Li 0.616 0.849 0.173
Li 0.451 0.006 0.389
Li 0.168 0.371 0.398
Li 0.281 0.695 0.401
Li 0.809 0.626 0.230
Li 0.781 0.648 0.385
Li 0.309 0.659 0.254
In 0.401 0.706 0.776
In 0.149 0.232 0.038
In 0.435 0.515 0.108
In 0.988 0.586 0.687
In 0.371 0.972 0.044
In 0.638 0.063 0.800
In 0.140 0.056 0.767
In 0.753 0.848 0.682
In 0.089 0.706 0.108
Ga 0.769 0.368 0.765
Ga 0.705 0.330 0.056
Ga 0.733 0.353 0.913
Ga 0.036 0.001 0.915
Ga 0.347 0.385 0.800
Ga 0.420 0.223 0.680
Ga 0.794 0.863 0.033
Ga 0.799 0.099 0.116
Ga 0.400 0.686 0.962
Cu 0.996 0.773 0.810
Cu 0.066 0.492 0.995
Cu 0.034 0.740 0.949
Cu 0.701 0.576 0.853
Cu 0.041 0.259 0.875
Cu 0.387 0.169 0.918
Cu 0.385 0.427 0.942
Cu 0.355 0.904 0.889
Cu 0.699 0.826 0.890
Cu 0.728 0.091 0.960
Cu 0.082 0.530 0.853
Cu 0.729 0.588 0.006
C 0.388 0.539 0.479
C 0.566 0.519 0.461
C 0.264 0.115 0.286
C 0.319 0.207 0.342
C 0.746 0.143 0.460
C 0.921 0.237 0.464
C 0.657 0.777 0.288
C 0.556 0.812 0.340
C 0.213 0.901 0.463
C 0.046 0.800 0.459
C 0.049 0.539 0.312
C 0.873 0.450 0.316
Na has 2 to 8 C at 2.48–3.07 Å; Li has 1 to 6 C at 2.09–2.59 Å (uncounted ones from 2.69); C–C contacts of 1.25–1.26 Å; Cu–Cu contacts of 2.41–2.51 Å; Ga–Cu contacts of 2.38–2.41 Å.
By those neighbours, the Na polyhedra share corners, edges and faces with one another and form sheets; the Li polyhedra share corners, edges and faces with one another and form sheets; no two In share an anion; no two Ga share an anion; no two Cu share an anion. All the bonds between cations and anions together form isolated groups and sheets.

A calculation below may use another cell or other axes, or relax the structure again.

## Charges and bonding of Na3Li3In3Ga3Cu4C4 in polymorph S7

It is one ordered structure, in space group P1.

Bader's analysis divides space at the surfaces across which the electron density has no gradient, so that each nucleus has a basin. The basins were found in the density of all electrons, rebuilt from the projector-augmented waves, with the weights of Yu and Trinkle in critic2. The smooth valence density was then added up in them, since a grid can't resolve the cusps at the nuclei.

The cell has 60 atoms, and these vectors in Å, which fix the axes x, y and z and all fractional coordinates: a₁ = (6.3259, 0.0028, -0.0089); a₂ = (-1.9818, 9.1279, -0.0254); a₃ = (-2.0319, -1.0274, 17.4530). The density is that of r²SCAN+rVV10 in VASP at 600 eV, on a 6×4×2 mesh of k-points, and is tabulated on a grid of 108×160×300 points.

```
       N       E                     dE             d eps       ncg     rms          rms(c)
DAV:   1    -0.612614518732E+03   -0.61261E+03   -0.10510E+01 30120   0.279E+01    0.742E+00
DAV:   2    -0.612560236267E+03    0.54282E-01   -0.62395E+00 29864   0.363E+01    0.621E+00
DAV:   3    -0.612145513324E+03    0.41472E+00   -0.18093E+00 29312   0.213E+01    0.260E+00
DAV:   4    -0.612168454379E+03   -0.22941E-01   -0.52755E-01 32480   0.627E+00    0.199E+00
DAV:   5    -0.612183491240E+03   -0.15037E-01   -0.14276E-01 32304   0.347E+00    0.128E+00
DAV:   6    -0.612189665334E+03   -0.61741E-02   -0.76011E-02 29680   0.344E+00    0.829E-01
DAV:   7    -0.612187826568E+03    0.18388E-02   -0.18706E-02 32800   0.225E+00    0.504E-01
DAV:   8    -0.612187255283E+03    0.57129E-03   -0.12037E-02 28744   0.123E+00    0.246E-01
DAV:   9    -0.612187306069E+03   -0.50786E-04   -0.44100E-03 31872   0.617E-01    0.162E-01
DAV:  10    -0.612187233169E+03    0.72900E-04   -0.20786E-03 29568   0.478E-01    0.828E-02
DAV:  11    -0.612187156655E+03    0.76514E-04   -0.67148E-04 30496   0.217E-01    0.513E-02
DAV:  12    -0.612187111606E+03    0.45050E-04   -0.22017E-04 23072   0.122E-01    0.359E-02
DAV:  13    -0.612187066646E+03    0.44960E-04   -0.34678E-05 14008   0.775E-02    0.199E-02
DAV:  14    -0.612187071974E+03   -0.53284E-05   -0.13538E-05 12104   0.682E-02
   1 F= -.61218707E+03 E0= -.61216832E+03  d E =-.375139E-01
```

This is critic2's table, with the atoms in order of atomic number. Volumes are in bohr³, each of 0.14818 Å³. The last column has the valence electrons in each basin, and the columns cp, ncp and mult, which label the sites, aren't used. Nor are Pop and Lap, the sums of the whole density and its Laplacian, which the cusps spoil.

```
* Integrated atomic properties
# Integrable properties 1 to 4
# Id   cp   ncp   Name  Z   mult     Volume            Pop             Lap          electrons
  1    1    1      Li   3   --   2.37899783E+01  2.12263668E+00  4.52884645E-04  2.12152219E+00
  2    2    2      Li   3   --   2.81966976E+01  2.13203517E+00  6.53143302E-02  2.13236095E+00
  3    3    3      Li   3   --   2.83137570E+01  2.12884843E+00 -5.19783356E-03  2.12884232E+00
  4    4    4      Li   3   --   2.39917014E+01  2.12158238E+00  4.07032646E-02  2.12172133E+00
  5    5    5      Li   3   --   2.39392087E+01  2.11951138E+00  8.83785362E-03  2.11994364E+00
  6    6    6      Li   3   --   2.33497585E+01  2.12265711E+00 -6.78480070E-03  2.12254513E+00
  7    7    7      Li   3   --   2.69169839E+01  2.13050852E+00 -1.04324151E-01  2.13024275E+00
  8    8    8      Li   3   --   2.36678106E+01  2.11990627E+00 -3.61730775E-02  2.12049147E+00
  9    9    9      Li   3   --   2.66164795E+01  2.12941894E+00  4.73370911E-03  2.12958211E+00
  10   10   10     C    6   --   1.35773589E+02  6.42370740E+00 -2.03375444E-01  4.41903413E+00
  11   11   11     C    6   --   1.40197649E+02  6.46388280E+00 -6.72137531E-02  4.44772677E+00
  12   12   12     C    6   --   1.70974092E+02  7.33167399E+00 -7.28156186E-02  5.33595077E+00
  13   13   13     C    6   --   1.33169063E+02  6.42529118E+00  1.21741909E-01  4.42932490E+00
  14   14   14     C    6   --   1.46362108E+02  6.49436569E+00 -7.00130075E-01  4.49017288E+00
  15   15   15     C    6   --   1.43684818E+02  6.45899720E+00 -3.89434157E-01  4.45582214E+00
  16   16   16     C    6   --   1.46393334E+02  6.49999356E+00  3.45404637E-02  4.50142648E+00
  17   17   17     C    6   --   1.33788354E+02  6.45408308E+00  9.39001144E-02  4.41486828E+00
  18   18   18     C    6   --   1.39570806E+02  6.46045494E+00  1.17177189E-01  4.42527468E+00
  19   19   19     C    6   --   1.34397023E+02  6.45251305E+00  4.96466446E-01  4.43353891E+00
  20   20   20     C    6   --   1.44478744E+02  6.85730362E+00  4.07331632E-02  4.86172031E+00
  21   21   21     C    6   --   1.43053465E+02  6.46921604E+00  1.87735054E-01  4.45825323E+00
  22   22   22     Na   11  --   7.05803652E+01  1.01432453E+01  2.51930448E-01  6.18639008E+00
  23   23   23     Na   11  --   6.96554190E+01  1.02341983E+01 -4.54875783E-01  6.15852379E+00
  24   24   24     Na   11  --   6.82616653E+01  1.02190867E+01 -2.17601061E-02  6.17929117E+00
  25   25   25     Na   11  --   7.14988340E+01  1.01959641E+01 -1.55562950E-01  6.18128242E+00
  26   26   26     Na   11  --   6.65976752E+01  1.00662064E+01  1.63182240E-01  6.16885854E+00
  27   27   27     Na   11  --   7.72398370E+01  1.02275437E+01  2.59062957E-01  6.16767147E+00
  28   28   28     Na   11  --   6.97378974E+01  1.04708313E+01  3.69013840E-01  6.16002608E+00
  29   29   29     Na   11  --   6.66131450E+01  1.02299613E+01  9.09212512E-02  6.14527597E+00
  30   30   30     Na   11  --   7.35014376E+01  1.02394604E+01 -1.23150433E-01  6.17477768E+00
  31   31   31     Cu   29  --   9.67595372E+01  2.88172397E+01 -6.52202959E-01  1.12195438E+01
  32   32   32     Cu   29  --   9.25324507E+01  2.83341586E+01  4.84160365E-01  1.12342206E+01
  33   33   33     Cu   29  --   8.37545832E+01  2.79792607E+01  1.55033759E-01  1.11638123E+01
  34   34   34     Cu   29  --   9.09994229E+01  2.87399735E+01  1.14592445E+00  1.11616558E+01
  35   35   35     Cu   29  --   9.15914823E+01  2.79658274E+01  1.35211437E-01  1.12093779E+01
  36   36   36     Cu   29  --   8.93335750E+01  2.84658656E+01  3.72399185E-01  1.12078060E+01
  37   37   37     Cu   29  --   8.43640408E+01  2.79468558E+01 -1.07158240E+00  1.11820894E+01
  38   38   38     Cu   29  --   8.79526787E+01  2.83058962E+01  5.42309097E-01  1.12391845E+01
  39   39   39     Cu   29  --   8.55373941E+01  2.87514954E+01 -1.98042740E-01  1.12289010E+01
  40   40   40     Cu   29  --   9.03654750E+01  2.85063717E+01  7.68469909E-01  1.12080922E+01
  41   41   41     Cu   29  --   8.72252097E+01  3.02309629E+01 -2.52431110E+00  1.10951486E+01
  42   42   42     Cu   29  --   9.03089037E+01  2.87589898E+01  1.16937884E+00  1.12128099E+01
  43   43   43     Ga   31  --   1.35255132E+02  3.05117231E+01 -5.29899606E-01  1.30987021E+01
  44   44   44     Ga   31  --   1.42030286E+02  3.14697939E+01 -3.10387963E-01  1.30423786E+01
  45   45   45     Ga   31  --   9.18586973E+01  3.09018625E+01  3.86349860E-01  1.28971401E+01
  46   46   46     Ga   31  --   9.31180812E+01  3.02118011E+01 -3.08705441E+00  1.29264617E+01
  47   47   47     Ga   31  --   1.26316872E+02  2.98833643E+01  4.87947949E-01  1.29641392E+01
  48   48   48     Ga   31  --   2.43155762E+02  3.05469850E+01  5.43793717E-02  1.35793898E+01
  49   49   49     Ga   31  --   1.25704574E+02  3.29559850E+01 -2.08495710E-01  1.30711318E+01
  50   50   50     Ga   31  --   2.10008005E+02  3.11728958E+01 -4.77786623E-01  1.36791706E+01
  51   51   51     Ga   31  --   9.99610716E+01  2.99124653E+01  2.81794655E-01  1.28598388E+01
  52   52   52     In   49  --   1.60886494E+02  4.77982924E+01  4.50711710E-01  1.29283009E+01
  53   53   53     In   49  --   1.60078217E+02  4.74275427E+01 -4.28644354E-01  1.29203336E+01
  54   54   54     In   49  --   2.32208316E+02  4.77278805E+01 -5.91563177E-02  1.33670669E+01
  55   55   55     In   49  --   2.54491531E+02  4.88678710E+01  2.77877748E-01  1.33543205E+01
  56   56   56     In   49  --   1.74606719E+02  4.74562757E+01  6.00900568E-01  1.30321349E+01
  57   57   57     In   49  --   1.48640088E+02  5.48123518E+01 -5.93687786E+00  1.27863072E+01
  58   58   58     In   49  --   1.67682169E+02  5.78987920E+01  7.86526048E+00  1.29564185E+01
  59   59   59     In   49  --   2.67770258E+02  4.77923265E+01  3.87432728E-01  1.34746560E+01
  60   60   60     In   49  --   2.38079243E+02  4.78015210E+01  4.94678188E-02  1.34432435E+01
  61    --   --    ??   --  --   1.86239811E+01  8.72171401E-01 -1.78596666E-02  8.72823213E-01
  62    --   --    ??   --  --   1.84598613E+01  8.78658464E-01 -8.15269062E-03  8.79230196E-01
  63    --   --    ??   --  --   1.88257467E+01  9.05736903E-01  5.04959827E-03  9.06397863E-01
  64    --   --    ??   --  --   1.72309075E+01  7.89820181E-01 -1.18675076E-01  7.90338403E-01
  65    --   --    ??   --  --   9.09681480E+00  4.84606591E-01  3.42100969E-03  4.84973973E-01
------------------------------------------------------------------------------------------------
  Sum                            6.79912528E+03  1.26182871E+03 -1.87884738E-11  5.04000003E+02
```

critic2 took 14.5 s, reading the grids included, with 16 threads (Intel(R) Xeon(R) Processor).

The basins hold 504.000 of the cell's 504 valence electrons, and fill 1007.53 of its 1007.53 Å³. An atom's charge is the valence count that the calculation gives it, less the electrons N in its basin. Its radius is that of a sphere of the basin's volume.

| Site | Atoms | Fractional position | Valence | N | Charge (e) | Volume (Å³) | Radius (Å) |
| --- | --- | --- | --- | --- | --- | --- | --- |
| Na1 | 1 | 0.476 0.524 0.619 | 7 | 6.186 | +0.814 | 10.46 | 1.36 |
| Na2 | 1 | 0.674 0.851 0.497 | 7 | 6.159 | +0.841 | 10.32 | 1.35 |
| Na3 | 1 | 0.100 0.326 0.222 | 7 | 6.179 | +0.821 | 10.12 | 1.34 |
| Na4 | 1 | 0.578 0.256 0.224 | 7 | 6.181 | +0.819 | 10.60 | 1.36 |
| Na5 | 1 | 0.986 0.529 0.508 | 7 | 6.169 | +0.831 | 9.87 | 1.33 |
| Na6 | 1 | 0.878 0.204 0.613 | 7 | 6.168 | +0.832 | 11.45 | 1.40 |
| Na7 | 1 | 0.341 0.187 0.500 | 7 | 6.160 | +0.840 | 10.33 | 1.35 |
| Na8 | 1 | 0.946 0.006 0.363 | 7 | 6.145 | +0.855 | 9.87 | 1.33 |
| Na9 | 1 | 0.247 0.881 0.610 | 7 | 6.175 | +0.825 | 10.89 | 1.38 |
| Li1 | 1 | 0.647 0.336 0.394 | 3 | 2.122 | +0.878 | 3.53 | 0.94 |
| Li2 | 1 | 0.135 0.991 0.184 | 3 | 2.132 | +0.868 | 4.18 | 1.00 |
| Li3 | 1 | 0.616 0.849 0.173 | 3 | 2.129 | +0.871 | 4.20 | 1.00 |
| Li4 | 1 | 0.451 0.006 0.389 | 3 | 2.122 | +0.878 | 3.56 | 0.95 |
| Li5 | 1 | 0.168 0.371 0.398 | 3 | 2.120 | +0.880 | 3.55 | 0.95 |
| Li6 | 1 | 0.281 0.695 0.401 | 3 | 2.123 | +0.877 | 3.46 | 0.94 |
| Li7 | 1 | 0.809 0.626 0.230 | 3 | 2.130 | +0.870 | 3.99 | 0.98 |
| Li8 | 1 | 0.781 0.648 0.385 | 3 | 2.120 | +0.880 | 3.51 | 0.94 |
| Li9 | 1 | 0.309 0.659 0.254 | 3 | 2.130 | +0.870 | 3.94 | 0.98 |
| In1 | 1 | 0.401 0.706 0.776 | 13 | 12.928 | +0.072 | 23.84 | 1.79 |
| In2 | 1 | 0.149 0.232 0.038 | 13 | 12.920 | +0.080 | 23.72 | 1.78 |
| In3 | 1 | 0.435 0.515 0.108 | 13 | 13.367 | -0.367 | 34.41 | 2.02 |
| In4 | 1 | 0.988 0.586 0.687 | 13 | 13.354 | -0.354 | 37.71 | 2.08 |
| In5 | 1 | 0.371 0.972 0.044 | 13 | 13.032 | -0.032 | 25.87 | 1.83 |
| In6 | 1 | 0.638 0.063 0.800 | 13 | 12.786 | +0.214 | 22.03 | 1.74 |
| In7 | 1 | 0.140 0.056 0.767 | 13 | 12.956 | +0.044 | 24.85 | 1.81 |
| In8 | 1 | 0.753 0.848 0.682 | 13 | 13.475 | -0.475 | 39.68 | 2.12 |
| In9 | 1 | 0.089 0.706 0.108 | 13 | 13.443 | -0.443 | 35.28 | 2.03 |
| Ga1 | 1 | 0.769 0.368 0.765 | 13 | 13.099 | -0.099 | 20.04 | 1.69 |
| Ga2 | 1 | 0.705 0.330 0.056 | 13 | 13.042 | -0.042 | 21.05 | 1.71 |
| Ga3 | 1 | 0.733 0.353 0.913 | 13 | 12.897 | +0.103 | 13.61 | 1.48 |
| Ga4 | 1 | 0.036 0.001 0.915 | 13 | 12.927 | +0.073 | 13.80 | 1.49 |
| Ga5 | 1 | 0.347 0.385 0.800 | 13 | 12.964 | +0.036 | 18.72 | 1.65 |
| Ga6 | 1 | 0.420 0.223 0.680 | 13 | 13.579 | -0.579 | 36.03 | 2.05 |
| Ga7 | 1 | 0.794 0.863 0.033 | 13 | 13.071 | -0.071 | 18.63 | 1.64 |
| Ga8 | 1 | 0.799 0.099 0.116 | 13 | 13.679 | -0.679 | 31.12 | 1.95 |
| Ga9 | 1 | 0.400 0.686 0.962 | 13 | 12.860 | +0.140 | 14.81 | 1.52 |
| Cu1 | 1 | 0.996 0.773 0.810 | 11 | 11.220 | -0.220 | 14.34 | 1.51 |
| Cu2 | 1 | 0.066 0.492 0.995 | 11 | 11.234 | -0.234 | 13.71 | 1.48 |
| Cu3 | 1 | 0.034 0.740 0.949 | 11 | 11.164 | -0.164 | 12.41 | 1.44 |
| Cu4 | 1 | 0.701 0.576 0.853 | 11 | 11.162 | -0.162 | 13.48 | 1.48 |
| Cu5 | 1 | 0.041 0.259 0.875 | 11 | 11.209 | -0.209 | 13.57 | 1.48 |
| Cu6 | 1 | 0.387 0.169 0.918 | 11 | 11.208 | -0.208 | 13.24 | 1.47 |
| Cu7 | 1 | 0.385 0.427 0.942 | 11 | 11.182 | -0.182 | 12.50 | 1.44 |
| Cu8 | 1 | 0.355 0.904 0.889 | 11 | 11.239 | -0.239 | 13.03 | 1.46 |
| Cu9 | 1 | 0.699 0.826 0.890 | 11 | 11.229 | -0.229 | 12.68 | 1.45 |
| Cu10 | 1 | 0.728 0.091 0.960 | 11 | 11.208 | -0.208 | 13.39 | 1.47 |
| Cu11 | 1 | 0.082 0.530 0.853 | 11 | 11.095 | -0.095 | 12.93 | 1.46 |
| Cu12 | 1 | 0.729 0.588 0.006 | 11 | 11.213 | -0.213 | 13.38 | 1.47 |
| C1 | 1 | 0.388 0.539 0.479 | 4 | 4.419 | -0.419 | 20.12 | 1.69 |
| C2 | 1 | 0.566 0.519 0.461 | 4 | 4.448 | -0.448 | 20.78 | 1.71 |
| C3 | 1 | 0.264 0.115 0.286 | 4 | 5.336 | -1.336 | 25.34 | 1.82 |
| C4 | 1 | 0.319 0.207 0.342 | 4 | 4.429 | -0.429 | 19.73 | 1.68 |
| C5 | 1 | 0.746 0.143 0.460 | 4 | 4.490 | -0.490 | 21.69 | 1.73 |
| C6 | 1 | 0.921 0.237 0.464 | 4 | 4.456 | -0.456 | 21.29 | 1.72 |
| C7 | 1 | 0.657 0.777 0.288 | 4 | 4.501 | -0.501 | 21.69 | 1.73 |
| C8 | 1 | 0.556 0.812 0.340 | 4 | 4.415 | -0.415 | 19.83 | 1.68 |
| C9 | 1 | 0.213 0.901 0.463 | 4 | 4.425 | -0.425 | 20.68 | 1.70 |
| C10 | 1 | 0.046 0.800 0.459 | 4 | 4.434 | -0.434 | 19.92 | 1.68 |
| C11 | 1 | 0.050 0.539 0.312 | 4 | 4.862 | -0.862 | 21.41 | 1.72 |
| C12 | 1 | 0.873 0.450 0.316 | 4 | 4.458 | -0.458 | 21.20 | 1.72 |

The density also has 5 maxima away from the nuclei, whose 3.93 electrons a cell belong to no atom here. The largest holds 0.91.

For an error bar the charges were found again in r²SCAN with lighter settings: 500 eV, a 4×3×2 mesh, a grid of 90×144×250 points and no rVV10.

```
* Integrated atomic properties
# Integrable properties 1 to 4
# Id   cp   ncp   Name  Z   mult     Volume            Pop             Lap          electrons
  1    1    1      Li   3   --   2.39442515E+01  2.12084077E+00  5.85736434E-02  2.12176631E+00
  2    2    2      Li   3   --   2.84487613E+01  2.13401703E+00 -3.01606773E-02  2.13326508E+00
  3    3    3      Li   3   --   2.84441971E+01  2.12845283E+00 -6.06596379E-02  2.12918462E+00
  4    4    4      Li   3   --   2.42009549E+01  2.12193240E+00  1.07775670E-01  2.12220203E+00
  5    5    5      Li   3   --   2.41134513E+01  2.11963264E+00  3.41233539E-03  2.12038895E+00
  6    6    6      Li   3   --   2.35136731E+01  2.12373825E+00 -1.51773199E-02  2.12278547E+00
  7    7    7      Li   3   --   2.70542701E+01  2.13062637E+00  9.89931085E-02  2.13103875E+00
  8    8    8      Li   3   --   2.38369206E+01  2.12099569E+00 -2.89292576E-02  2.12089657E+00
  9    9    9      Li   3   --   2.66153531E+01  2.12914370E+00  1.10086394E-01  2.12944565E+00
  10   10   10     C    6   --   1.34817927E+02  6.38997030E+00  2.19088980E-01  4.39007108E+00
  11   11   11     C    6   --   1.38241501E+02  6.38316981E+00 -3.90200675E-01  4.36146698E+00
  12   12   12     C    6   --   1.52626200E+02  6.43835390E+00 -6.04520277E-02  4.44802672E+00
  13   13   13     C    6   --   1.33421799E+02  6.44110074E+00  3.16637079E-01  4.44689390E+00
  14   14   14     C    6   --   1.43922799E+02  6.39358820E+00 -1.36171305E-01  4.38575749E+00
  15   15   15     C    6   --   1.42164974E+02  6.44657469E+00  3.33523873E-03  4.39501826E+00
  16   16   16     C    6   --   1.45413736E+02  6.53695519E+00 -6.70086812E-02  4.49224606E+00
  17   17   17     C    6   --   1.32280684E+02  6.41579727E+00  9.18610841E-02  4.34077974E+00
  18   18   18     C    6   --   1.39233540E+02  6.42130647E+00  8.81029968E-02  4.41015831E+00
  19   19   19     C    6   --   1.33964359E+02  6.45371548E+00  8.66591543E-02  4.43005711E+00
  20   20   20     C    6   --   1.36825638E+02  6.46811304E+00  2.08759303E-02  4.47401100E+00
  21   21   21     C    6   --   1.42226909E+02  6.43538636E+00  1.57366342E-02  4.43427092E+00
  22   22   22     Na   11  --   7.05532923E+01  1.01684946E+01  4.29194025E-01  6.18500099E+00
  23   23   23     Na   11  --   6.97375137E+01  1.00141158E+01 -1.25333370E-01  6.15770091E+00
  24   24   24     Na   11  --   6.83486423E+01  1.01759081E+01  5.45435191E-02  6.17816850E+00
  25   25   25     Na   11  --   7.14274169E+01  1.08094585E+01 -3.07188392E-01  6.17946144E+00
  26   26   26     Na   11  --   6.66506523E+01  1.02114541E+01 -2.15429901E-02  6.16806503E+00
  27   27   27     Na   11  --   7.72014357E+01  1.01353499E+01  5.70820350E-01  6.16540495E+00
  28   28   28     Na   11  --   6.98153516E+01  1.03628934E+01 -9.63192905E-02  6.15916802E+00
  29   29   29     Na   11  --   6.67301865E+01  1.01247310E+01  2.18429279E-04  6.14454211E+00
  30   30   30     Na   11  --   7.34052403E+01  1.00840861E+01  3.91305419E-01  6.17291785E+00
  31   31   31     Cu   29  --   9.70318083E+01  2.78043169E+01  1.91306502E+00  1.12228458E+01
  32   32   32     Cu   29  --   9.28173554E+01  3.31387269E+01 -2.91020845E-01  1.12360386E+01
  33   33   33     Cu   29  --   8.36802275E+01  2.85588222E+01  7.17287630E-01  1.11591198E+01
  34   34   34     Cu   29  --   9.15004195E+01  3.83400303E+01  9.77098155E-01  1.11709450E+01
  35   35   35     Cu   29  --   9.19104618E+01  2.82386731E+01 -2.03041842E-01  1.12135773E+01
  36   36   36     Cu   29  --   8.98076523E+01  2.78517946E+01  5.25848736E-02  1.12169355E+01
  37   37   37     Cu   29  --   8.44023970E+01  2.77004147E+01 -2.83800024E-01  1.11827020E+01
  38   38   38     Cu   29  --   8.81083760E+01  2.93904049E+01  2.91907357E-01  1.12391610E+01
  39   39   39     Cu   29  --   8.54313488E+01  2.86665696E+01 -2.35225826E+00  1.12220372E+01
  40   40   40     Cu   29  --   9.05226488E+01  2.83621999E+01 -2.47179898E-01  1.12088019E+01
  41   41   41     Cu   29  --   8.73503564E+01  2.84861913E+01  2.47349358E+00  1.10967423E+01
  42   42   42     Cu   29  --   9.05556221E+01  2.78901313E+01 -2.62758792E+00  1.12135940E+01
  43   43   43     Ga   31  --   1.35427788E+02  3.24208644E+01 -1.43616353E+00  1.30999091E+01
  44   44   44     Ga   31  --   1.42281592E+02  2.97268206E+01  1.54916814E-01  1.30401713E+01
  45   45   45     Ga   31  --   9.19561605E+01  3.03750603E+01 -4.91684081E-01  1.29029983E+01
  46   46   46     Ga   31  --   9.36124373E+01  3.09501705E+01 -1.13473786E+00  1.29446322E+01
  47   47   47     Ga   31  --   1.26470460E+02  3.05014766E+01  2.47497367E+00  1.29659453E+01
  48   48   48     Ga   31  --   2.42474803E+02  3.83883898E+01 -4.85432070E-01  1.35745060E+01
  49   49   49     Ga   31  --   1.26273631E+02  2.98856708E+01 -3.19883623E-01  1.30826096E+01
  50   50   50     Ga   31  --   2.09822544E+02  3.65206039E+01  6.51986816E-01  1.36798508E+01
  51   51   51     Ga   31  --   1.00341976E+02  3.01507237E+01  2.09545718E-01  1.28698248E+01
  52   52   52     In   49  --   1.60789491E+02  4.81527793E+01 -2.26080039E+00  1.29280736E+01
  53   53   53     In   49  --   1.59792788E+02  4.67962557E+01  3.94291747E-01  1.29111010E+01
  54   54   54     In   49  --   2.31818926E+02  5.93015652E+01  1.82889694E+00  1.33607510E+01
  55   55   55     In   49  --   2.54317153E+02  4.77360235E+01 -5.90815982E-02  1.33539056E+01
  56   56   56     In   49  --   1.74165780E+02  4.79963251E+01 -1.62683358E-01  1.30214084E+01
  57   57   57     In   49  --   1.48897465E+02  4.77944474E+01 -3.16288919E-01  1.27854050E+01
  58   58   58     In   49  --   1.67305446E+02  4.74671543E+01  8.20417888E-01  1.29427133E+01
  59   59   59     In   49  --   2.67396821E+02  4.77676854E+01 -4.95500521E-01  1.34734071E+01
  60   60   60     In   49  --   2.37453971E+02  5.13246256E+01 -1.09388742E+00  1.34339358E+01
  61    --   --    ??   --  --   1.75687497E+01  8.69399335E-01 -2.45868203E-02  8.69731253E-01
  62    --   --    ??   --  --   2.11529478E+01  9.87794182E-01 -3.59562298E-02  9.88497293E-01
  63    --   --    ??   --  --   1.90569307E+01  8.98108508E-01  1.63783208E-02  8.98660572E-01
  64    --   --    ??   --  --   2.06419547E+01  9.87270989E-01  2.13595028E-02  9.87906975E-01
  65    --   --    ??   --  --   2.10173298E+01  9.55816770E-01 -2.12210305E-02  9.56380559E-01
  66    --   --    ??   --  --   1.67878278E+01  8.94387124E-01  1.65158409E-02  8.95011861E-01
------------------------------------------------------------------------------------------------
  Sum                            6.79912528E+03  1.28171760E+03 -3.26381977E-12  5.03999998E+02
```

critic2 took 15.4 s, reading the grids included, with 16 threads (AMD EPYC).

The error bar is the size of the change in each element's mean. It covers the settings, but neither the functional nor the choice of how to divide space.

| Element | First run (e) | Lighter settings (e) | ± |
| --- | --- | --- | --- |
| Na | +0.831 | +0.832 | 0.001 |
| Li | +0.875 | +0.874 | 0.000 |
| In | -0.140 | -0.135 | 0.006 |
| Ga | -0.124 | -0.129 | 0.005 |
| Cu | -0.197 | -0.199 | 0.002 |
| C | -0.556 | -0.417 | 0.139 |

Hirshfeld's rule divides space otherwise. It shares the density at each point among the atoms in proportion to their free, neutral densities, and usually gives smaller charges. Here it was applied to the smooth valence density of the first run.

```
* Integrated atomic properties
# Integrable properties 1 to 4
# Id   cp   ncp   Name  Z   mult     Volume            Pop             Lap          electrons
  1    1    1      Li   3   --   8.82050915E+01  2.86029454E+00  1.11183071E+00  2.84194286E+00
  2    2    2      Li   3   --   1.04077165E+02  2.91882818E+00  9.68425156E-01  2.90304084E+00
  3    3    3      Li   3   --   9.85237452E+01  2.91603553E+00  9.39245521E-01  2.90298161E+00
  4    4    4      Li   3   --   9.00240266E+01  2.86155478E+00  1.17027257E+00  2.84318696E+00
  5    5    5      Li   3   --   8.53142492E+01  2.85876281E+00  1.16472531E+00  2.84083577E+00
  6    6    6      Li   3   --   8.32159922E+01  2.85674451E+00  1.06430105E+00  2.84002595E+00
  7    7    7      Li   3   --   9.73131507E+01  2.88928611E+00  9.21355760E-01  2.87222258E+00
  8    8    8      Li   3   --   8.25029915E+01  2.85566694E+00  1.11512437E+00  2.83913106E+00
  9    9    9      Li   3   --   9.76330504E+01  2.87149083E+00  8.91254002E-01  2.85454125E+00
  10   10   10     C    6   --   8.92985551E+01  6.25416195E+00 -7.89855478E-01  4.25633720E+00
  11   11   11     C    6   --   8.96195531E+01  6.22510483E+00 -8.57152485E-01  4.21608444E+00
  12   12   12     C    6   --   9.20760680E+01  6.23843936E+00 -7.41893208E-01  4.24866347E+00
  13   13   13     C    6   --   8.63898197E+01  6.22652769E+00 -8.34861949E-01  4.23802710E+00
  14   14   14     C    6   --   9.17901566E+01  6.24385467E+00 -8.19224286E-01  4.24505201E+00
  15   15   15     C    6   --   9.17739847E+01  6.23743139E+00 -8.14749651E-01  4.23943684E+00
  16   16   16     C    6   --   8.82818545E+01  6.23908271E+00 -8.43754578E-01  4.25166225E+00
  17   17   17     C    6   --   8.63961820E+01  6.23778618E+00 -8.66773519E-01  4.20816580E+00
  18   18   18     C    6   --   9.00501337E+01  6.27891500E+00 -7.89573754E-01  4.24946211E+00
  19   19   19     C    6   --   8.89577998E+01  6.25670375E+00 -7.87062887E-01  4.24372714E+00
  20   20   20     C    6   --   8.51990553E+01  6.21304862E+00 -8.86143070E-01  4.22773214E+00
  21   21   21     C    6   --   8.76160476E+01  6.21269667E+00 -8.76544667E-01  4.20996311E+00
  22   22   22     Na   11  --   1.39519468E+02  1.07867292E+01  5.55921534E-01  6.82792114E+00
  23   23   23     Na   11  --   1.34662673E+02  1.08229708E+01  5.18725203E-01  6.75049378E+00
  24   24   24     Na   11  --   1.27594745E+02  1.08099432E+01  4.13474755E-01  6.77401076E+00
  25   25   25     Na   11  --   1.35493341E+02  1.07822448E+01  4.18971916E-01  6.77239211E+00
  26   26   26     Na   11  --   1.30869469E+02  1.06671125E+01  4.68272936E-01  6.77392555E+00
  27   27   27     Na   11  --   1.54511873E+02  1.08525421E+01  5.81744669E-01  6.79305526E+00
  28   28   28     Na   11  --   1.36708091E+02  1.10607688E+01  5.10892948E-01  6.75605016E+00
  29   29   29     Na   11  --   1.26430385E+02  1.07849282E+01  4.45872000E-01  6.70545250E+00
  30   30   30     Na   11  --   1.45005113E+02  1.08768917E+01  5.81653630E-01  6.80763695E+00
  31   31   31     Cu   29  --   8.94588977E+01  2.85916877E+01 -6.88653780E-01  1.09993193E+01
  32   32   32     Cu   29  --   8.53750756E+01  2.80811584E+01 -7.86694002E-01  1.09958490E+01
  33   33   33     Cu   29  --   7.96958798E+01  2.77926580E+01 -6.50897642E-01  1.09951286E+01
  34   34   34     Cu   29  --   8.55671395E+01  2.85470340E+01 -7.11675163E-01  1.09883316E+01
  35   35   35     Cu   29  --   8.51051292E+01  2.77216508E+01 -8.42489975E-01  1.09867876E+01
  36   36   36     Cu   29  --   8.33034260E+01  2.82383102E+01 -8.23560011E-01  1.09982027E+01
  37   37   37     Cu   29  --   8.02053952E+01  2.77414803E+01 -7.45421553E-01  1.09985611E+01
  38   38   38     Cu   29  --   8.19460527E+01  2.80519802E+01 -7.92688229E-01  1.09993081E+01
  39   39   39     Cu   29  --   8.03841796E+01  2.85071424E+01 -7.96881609E-01  1.10044304E+01
  40   40   40     Cu   29  --   8.40611996E+01  2.82508760E+01 -9.31075622E-01  1.09759814E+01
  41   41   41     Cu   29  --   8.41248678E+01  3.00964213E+01 -6.85724716E-01  1.09780477E+01
  42   42   42     Cu   29  --   8.46818170E+01  2.85137428E+01 -8.58778786E-01  1.09890166E+01
  43   43   43     Ga   31  --   1.29620728E+02  3.04783814E+01  3.29882250E-01  1.30354723E+01
  44   44   44     Ga   31  --   1.31577210E+02  3.14532769E+01  3.19898937E-01  1.29982161E+01
  45   45   45     Ga   31  --   9.72504898E+01  3.11066652E+01  1.09672328E+00  1.30533082E+01
  46   46   46     Ga   31  --   9.79730023E+01  3.03873272E+01  1.08102467E+00  1.30399020E+01
  47   47   47     Ga   31  --   1.24158334E+02  2.99682048E+01  5.92916667E-01  1.30159483E+01
  48   48   48     Ga   31  --   1.73108958E+02  3.00883185E+01 -2.82851333E-01  1.31026488E+01
  49   49   49     Ga   31  --   1.18185834E+02  3.29264076E+01  3.66356405E-01  1.30079799E+01
  50   50   50     Ga   31  --   1.49081855E+02  3.06310745E+01 -2.87358192E-01  1.31174538E+01
  51   51   51     Ga   31  --   1.04607699E+02  3.01261172E+01  1.06247490E+00  1.30210084E+01
  52   52   52     In   49  --   1.57685831E+02  4.78828070E+01  5.28802505E-01  1.30213238E+01
  53   53   53     In   49  --   1.53308721E+02  4.74860363E+01  3.65204228E-01  1.29983090E+01
  54   54   54     In   49  --   1.79994573E+02  4.73557553E+01 -1.56485275E-01  1.30156689E+01
  55   55   55     In   49  --   1.98206300E+02  4.85545848E+01 -7.26067063E-02  1.30555909E+01
  56   56   56     In   49  --   1.57901409E+02  4.73875748E+01  1.08780693E-01  1.29893203E+01
  57   57   57     In   49  --   1.52331973E+02  5.49897172E+01  4.51819637E-01  1.29786278E+01
  58   58   58     In   49  --   1.62787474E+02  5.79373842E+01  2.60018553E-01  1.30139256E+01
  59   59   59     In   49  --   2.03548036E+02  4.73760363E+01 -1.71286819E-01  1.30648895E+01
  60   60   60     In   49  --   1.78833960E+02  4.73623460E+01 -2.13247827E-01  1.30282846E+01
------------------------------------------------------------------------------------------------
  Sum                            6.79912528E+03  1.26182871E+03 -2.39303022E-10  5.04000003E+02
```

critic2 took 48.9 s, reading the grids included, with 16 threads (Intel(R) Xeon(R) Processor).

| Element | Valence | Mean N | Hirshfeld charge (e) | Bader charge (e) |
| --- | --- | --- | --- | --- |
| Na | 7 | 6.773 | +0.227 | +0.831 |
| Li | 3 | 2.860 | +0.140 | +0.875 |
| In | 13 | 13.018 | -0.018 | -0.140 |
| Ga | 13 | 13.044 | -0.044 | -0.124 |
| Cu | 11 | 10.992 | +0.008 | -0.197 |
| C | 4 | 4.236 | -0.236 | -0.556 |

The nominal charges are oxidation states that were assumed with the composition, and not calculated, so they need not be this structure's. Against them the mean Bader charges are Na +0.83 for +1 (83%), Li +0.87 for +1 (87%), In -0.14 for +1 (the opposite sign), Ga -0.12 for +1 (the opposite sign), Cu -0.20 for +1 (the opposite sign) and C -0.56 for -4 (14%).

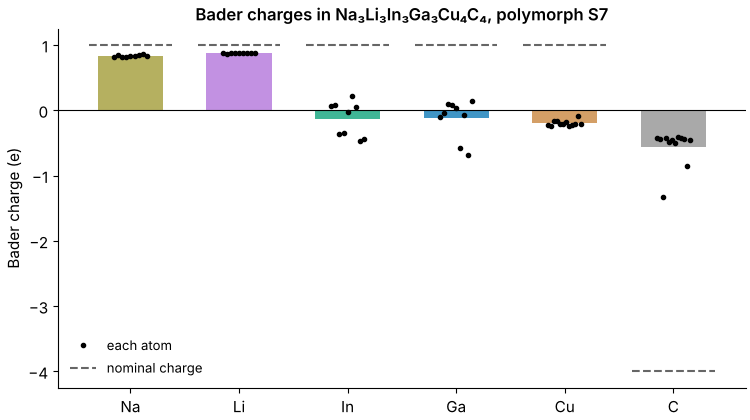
The Bader charge of each atom (dots) and each element's mean (bars), with the assumed nominal charges (dashed).

Neighbours are pairs with no third atom in the sphere that they span, and within 1.2 times either atom's nearest distance, with each distance scaled by the two covalent radii. A contact with under a fifth of the density of the densest one between the same elements is left out, as is one whose line dips twice. Along each pair's straight line the density of all electrons was interpolated, and its least value found. That lies close to the bond critical point of an unbent bond. It is low where closed shells touch, and higher where electrons are shared. Its place divides the distance into two radii.

| Pair | Distance (Å) | In the cell | Least density (e/Å³) | First radius (Å) | Second radius (Å) |
| --- | --- | --- | --- | --- | --- |
| C1–C2 | 1.251 | 1 | 2.873 | 0.50 | 0.75 |
| C7–C8 | 1.251 | 1 | 2.864 | 0.50 | 0.75 |
| C3–C4 | 1.252 | 1 | 2.868 | 0.75 | 0.50 |
| C10–C9 | 1.252 | 1 | 2.870 | 0.74 | 0.51 |
| C5–C6 | 1.255 | 1 | 2.856 | 0.63 | 0.63 |
| C11–C12 | 1.255 | 1 | 2.846 | 0.75 | 0.50 |
| Ga4–Cu9 | 2.378 | 1 | 0.388 | 1.19 | 1.19 |
| Ga9–Cu7 | 2.412 | 1 | 0.367 | 1.21 | 1.21 |
| Ga3–Cu4 | 2.415 | 1 | 0.359 | 1.21 | 1.21 |
| Ga4–Cu6 | 2.427 | 1 | 0.359 | 1.21 | 1.21 |
| Ga3–Cu5 | 2.453 | 1 | 0.340 | 1.23 | 1.23 |
| Ga4–Cu8 | 2.458 | 1 | 0.345 | 1.23 | 1.23 |
| Ga9–Cu3 | 2.458 | 1 | 0.343 | 1.23 | 1.23 |
| Ga4–Cu10 | 2.481 | 1 | 0.332 | 1.24 | 1.24 |
| Ga3–Cu6 | 2.487 | 1 | 0.334 | 1.24 | 1.24 |
| Ga9–Cu8 | 2.492 | 1 | 0.329 | 1.25 | 1.25 |
| Ga3–Cu2 | 2.493 | 1 | 0.317 | 1.25 | 1.25 |
| Ga5–Cu7 | 2.496 | 1 | 0.313 | 1.25 | 1.25 |
| Ga9–Cu12 | 2.501 | 1 | 0.326 | 1.25 | 1.25 |
| Ga7–Cu9 | 2.508 | 1 | 0.303 | 1.23 | 1.28 |
| Ga4–Cu5 | 2.527 | 1 | 0.313 | 1.26 | 1.26 |
| Ga4–Cu3 | 2.527 | 1 | 0.309 | 1.26 | 1.26 |
| Ga7–Cu12 | 2.530 | 1 | 0.306 | 1.26 | 1.26 |
| Ga1–Cu11 | 2.539 | 1 | 0.294 | 1.27 | 1.27 |
| Ga3–Cu7 | 2.541 | 1 | 0.301 | 1.27 | 1.27 |
| Ga9–Cu9 | 2.550 | 1 | 0.297 | 1.27 | 1.27 |
| Ga5–Cu5 | 2.575 | 1 | 0.289 | 1.29 | 1.29 |
| Ga1–Cu4 | 2.577 | 1 | 0.287 | 1.29 | 1.29 |
| Ga2–Cu12 | 2.583 | 1 | 0.283 | 1.29 | 1.29 |
| Ga5–Cu11 | 2.593 | 1 | 0.281 | 1.30 | 1.30 |
| Ga3–Cu10 | 2.599 | 1 | 0.279 | 1.30 | 1.30 |
| Ga5–Cu4 | 2.603 | 1 | 0.273 | 1.30 | 1.30 |
| Ga7–Cu10 | 2.607 | 1 | 0.273 | 1.30 | 1.30 |
| Ga9–Cu2 | 2.615 | 1 | 0.275 | 1.31 | 1.31 |
| Ga7–Cu3 | 2.637 | 1 | 0.266 | 1.32 | 1.32 |
| Ga3–Cu12 | 2.695 | 1 | 0.249 | 1.35 | 1.35 |
| Ga4–Cu1 | 2.723 | 1 | 0.243 | 1.39 | 1.33 |
| Ga8–Cu10 | 2.725 | 1 | 0.234 | 1.36 | 1.36 |
| Ga9–Cu11 | 2.737 | 1 | 0.226 | 1.37 | 1.37 |
| Ga2–Cu10 | 2.784 | 1 | 0.216 | 1.39 | 1.39 |
| Ga1–Cu5 | 2.802 | 1 | 0.215 | 1.40 | 1.40 |
| Ga2–Cu2 | 2.804 | 1 | 0.219 | 1.40 | 1.40 |
| Ga3–Cu11 | 2.809 | 1 | 0.217 | 1.43 | 1.38 |
| Ga5–Cu6 | 2.975 | 1 | 0.176 | 1.49 | 1.49 |
| Ga2–Cu7 | 2.987 | 1 | 0.172 | 1.49 | 1.49 |
| Ga2–Cu6 | 3.087 | 1 | 0.154 | 1.54 | 1.54 |
| Ga2–Ga3 | 2.551 | 1 | 0.302 | 1.28 | 1.28 |
| Ga2–Ga8 | 2.589 | 1 | 0.316 | 1.32 | 1.27 |
| Ga7–Ga8 | 2.594 | 1 | 0.311 | 1.32 | 1.27 |
| Ga1–Ga6 | 2.599 | 1 | 0.306 | 1.33 | 1.27 |
| Ga1–Ga3 | 2.655 | 1 | 0.277 | 1.33 | 1.33 |
| Ga5–Ga6 | 2.693 | 1 | 0.280 | 1.37 | 1.32 |
| Ga7–Ga9 | 2.814 | 1 | 0.229 | 1.41 | 1.41 |
| Ga1–Ga5 | 2.845 | 1 | 0.219 | 1.42 | 1.42 |
| Cu4–Cu9 | 2.409 | 1 | 0.345 | 1.20 | 1.20 |
| Cu6–Cu7 | 2.431 | 1 | 0.335 | 1.22 | 1.22 |
| Cu8–Cu9 | 2.438 | 1 | 0.333 | 1.22 | 1.22 |
| Cu10–Cu6 | 2.466 | 1 | 0.316 | 1.23 | 1.23 |
| Cu1–Cu3 | 2.468 | 1 | 0.308 | 1.23 | 1.23 |
| Cu6–Cu8 | 2.471 | 1 | 0.316 | 1.24 | 1.24 |
| Cu12–Cu3 | 2.471 | 1 | 0.309 | 1.24 | 1.24 |
| Cu12–Cu7 | 2.488 | 1 | 0.306 | 1.24 | 1.24 |
| Cu2–Cu7 | 2.497 | 1 | 0.299 | 1.25 | 1.25 |
| Cu12–Cu2 | 2.506 | 1 | 0.301 | 1.25 | 1.25 |
| Cu2–Cu3 | 2.525 | 1 | 0.289 | 1.26 | 1.26 |
| Cu1–Cu4 | 2.533 | 1 | 0.280 | 1.27 | 1.27 |
| Cu5–Cu7 | 2.533 | 1 | 0.284 | 1.27 | 1.27 |
| Cu11–Cu5 | 2.537 | 1 | 0.279 | 1.27 | 1.27 |
| Cu11–Cu4 | 2.539 | 1 | 0.276 | 1.27 | 1.27 |
| Cu3–Cu9 | 2.543 | 1 | 0.286 | 1.27 | 1.27 |
| Cu5–Cu6 | 2.547 | 1 | 0.284 | 1.27 | 1.27 |
| Cu11–Cu2 | 2.556 | 1 | 0.264 | 1.28 | 1.28 |
| Cu1–Cu8 | 2.559 | 1 | 0.267 | 1.28 | 1.28 |
| Cu1–Cu11 | 2.566 | 1 | 0.269 | 1.28 | 1.28 |
| Cu1–Cu9 | 2.601 | 1 | 0.260 | 1.30 | 1.30 |
| Cu3–Cu8 | 2.622 | 1 | 0.258 | 1.31 | 1.31 |
| Cu11–Cu3 | 2.637 | 1 | 0.244 | 1.32 | 1.32 |
| Cu12–Cu4 | 2.675 | 1 | 0.220 | 1.34 | 1.34 |
| Cu10–Cu9 | 2.689 | 1 | 0.238 | 1.34 | 1.34 |
| Cu11–Cu7 | 2.689 | 1 | 0.235 | 1.34 | 1.34 |
| Cu3–Cu4 | 2.696 | 1 | 0.228 | 1.35 | 1.35 |
| Cu10–Cu8 | 2.760 | 1 | 0.210 | 1.38 | 1.38 |
| Cu4–Cu7 | 2.850 | 1 | 0.192 | 1.43 | 1.43 |
| Cu10–Cu5 | 2.857 | 1 | 0.191 | 1.43 | 1.43 |
| Cu2–Cu5 | 2.950 | 1 | 0.181 | 1.48 | 1.48 |
| In1–Cu9 | 2.635 | 1 | 0.298 | 1.37 | 1.26 |
| In2–Cu2 | 2.702 | 1 | 0.265 | 1.41 | 1.30 |
| In1–Cu4 | 2.718 | 1 | 0.261 | 1.41 | 1.30 |
| In4–Cu1 | 2.720 | 1 | 0.256 | 1.39 | 1.33 |
| In9–Cu12 | 2.738 | 1 | 0.252 | 1.42 | 1.31 |
| In9–Cu2 | 2.743 | 1 | 0.253 | 1.43 | 1.32 |
| In6–Cu8 | 2.747 | 1 | 0.250 | 1.43 | 1.32 |
| In3–Cu12 | 2.748 | 1 | 0.244 | 1.40 | 1.35 |
| In1–Cu8 | 2.759 | 1 | 0.245 | 1.41 | 1.35 |
| In7–Cu1 | 2.766 | 1 | 0.242 | 1.44 | 1.33 |
| In5–Cu8 | 2.770 | 1 | 0.231 | 1.41 | 1.36 |
| In8–Cu1 | 2.770 | 1 | 0.239 | 1.41 | 1.36 |
| In6–Cu10 | 2.801 | 1 | 0.221 | 1.43 | 1.37 |
| In9–Cu3 | 2.826 | 1 | 0.224 | 1.44 | 1.38 |
| In1–Cu11 | 2.827 | 1 | 0.212 | 1.47 | 1.36 |
| In6–Cu9 | 2.833 | 1 | 0.216 | 1.47 | 1.36 |
| In2–Cu7 | 2.839 | 1 | 0.220 | 1.48 | 1.36 |
| In2–Cu6 | 2.848 | 1 | 0.213 | 1.48 | 1.37 |
| In7–Cu5 | 2.848 | 1 | 0.217 | 1.45 | 1.40 |
| In3–Cu2 | 2.851 | 1 | 0.213 | 1.45 | 1.40 |
| In2–Cu10 | 2.872 | 1 | 0.203 | 1.46 | 1.41 |
| In1–Cu1 | 2.881 | 1 | 0.211 | 1.50 | 1.38 |
| In5–Cu10 | 2.892 | 1 | 0.199 | 1.47 | 1.42 |
| In2–Cu5 | 2.908 | 1 | 0.190 | 1.48 | 1.42 |
| In5–Cu6 | 2.933 | 1 | 0.197 | 1.53 | 1.41 |
| In6–Cu5 | 2.940 | 1 | 0.185 | 1.50 | 1.44 |
| In7–Cu6 | 2.958 | 1 | 0.184 | 1.51 | 1.45 |
| In7–Cu8 | 2.966 | 1 | 0.191 | 1.51 | 1.45 |
| In3–Cu7 | 2.977 | 1 | 0.182 | 1.52 | 1.46 |
| In4–Cu11 | 3.001 | 1 | 0.180 | 1.53 | 1.47 |
| In5–Cu3 | 3.006 | 1 | 0.176 | 1.56 | 1.44 |
| In6–Cu6 | 3.015 | 1 | 0.174 | 1.54 | 1.48 |
| In4–Ga1 | 2.723 | 1 | 0.290 | 1.39 | 1.33 |
| In7–Ga6 | 2.747 | 1 | 0.280 | 1.46 | 1.29 |
| In7–Ga4 | 2.796 | 1 | 0.244 | 1.45 | 1.34 |
| In2–Ga8 | 2.829 | 1 | 0.246 | 1.47 | 1.36 |
| In5–Ga8 | 2.843 | 1 | 0.234 | 1.48 | 1.36 |
| In9–Ga7 | 2.844 | 1 | 0.234 | 1.45 | 1.39 |
| In3–Ga2 | 2.876 | 1 | 0.228 | 1.47 | 1.41 |
| In6–Ga1 | 2.901 | 1 | 0.221 | 1.48 | 1.42 |
| In2–Ga4 | 2.924 | 1 | 0.213 | 1.49 | 1.43 |
| In5–Ga4 | 2.984 | 1 | 0.197 | 1.52 | 1.46 |
| In1–Ga5 | 2.993 | 1 | 0.196 | 1.53 | 1.47 |
| In6–Ga6 | 2.997 | 1 | 0.196 | 1.56 | 1.44 |
| In5–Ga9 | 3.050 | 1 | 0.179 | 1.56 | 1.49 |
| In7–Ga5 | 3.079 | 1 | 0.178 | 1.57 | 1.51 |
| In5–Ga7 | 3.085 | 1 | 0.170 | 1.57 | 1.51 |
| In3–Ga9 | 3.097 | 1 | 0.172 | 1.55 | 1.55 |
| In2–Ga2 | 3.175 | 1 | 0.149 | 1.62 | 1.56 |
| In1–In4 | 2.865 | 1 | 0.260 | 1.46 | 1.40 |
| In7–In8 | 2.988 | 1 | 0.222 | 1.52 | 1.46 |
| In2–In3 | 2.997 | 1 | 0.214 | 1.53 | 1.47 |
| In1–In8 | 3.039 | 1 | 0.200 | 1.52 | 1.52 |
| In2–In5 | 3.051 | 1 | 0.204 | 1.53 | 1.53 |
| In5–In9 | 3.068 | 1 | 0.196 | 1.56 | 1.50 |
| In6–In8 | 3.099 | 1 | 0.182 | 1.58 | 1.52 |
| In3–In9 | 3.107 | 1 | 0.186 | 1.55 | 1.55 |
| In4–In8 | 3.115 | 1 | 0.192 | 1.56 | 1.56 |
| In6–In7 | 3.119 | 1 | 0.178 | 1.56 | 1.56 |
| In6–In7 | 3.312 | 1 | 0.139 | 1.66 | 1.66 |
| In1–In6 | 3.350 | 1 | 0.140 | 1.68 | 1.68 |
| Li2–C3 | 2.092 | 1 | 0.196 | 0.75 | 1.34 |
| Li3–C7 | 2.148 | 1 | 0.155 | 0.77 | 1.37 |
| Li7–C7 | 2.160 | 1 | 0.163 | 0.78 | 1.38 |
| Li9–C11 | 2.169 | 1 | 0.163 | 0.78 | 1.39 |
| Li6–C1 | 2.199 | 1 | 0.132 | 0.79 | 1.41 |
| Li5–C1 | 2.202 | 1 | 0.132 | 0.79 | 1.41 |
| Li8–C10 | 2.210 | 1 | 0.149 | 0.77 | 1.44 |
| Li4–C9 | 2.212 | 1 | 0.142 | 0.80 | 1.42 |
| Li8–C2 | 2.214 | 1 | 0.137 | 0.80 | 1.42 |
| Li1–C12 | 2.221 | 1 | 0.138 | 0.80 | 1.42 |
| Li1–C2 | 2.226 | 1 | 0.132 | 0.80 | 1.42 |
| Li5–C4 | 2.230 | 1 | 0.134 | 0.80 | 1.43 |
| Li4–C8 | 2.232 | 1 | 0.132 | 0.80 | 1.43 |
| Li1–C4 | 2.238 | 1 | 0.128 | 0.81 | 1.43 |
| Li4–C5 | 2.240 | 1 | 0.139 | 0.78 | 1.46 |
| Li5–C6 | 2.241 | 1 | 0.137 | 0.78 | 1.46 |
| Li9–C7 | 2.247 | 1 | 0.137 | 0.81 | 1.44 |
| Li6–C8 | 2.253 | 1 | 0.128 | 0.81 | 1.44 |
| Li6–C11 | 2.255 | 1 | 0.123 | 0.81 | 1.44 |
| Li6–C10 | 2.263 | 1 | 0.129 | 0.81 | 1.45 |
| Li9–C8 | 2.269 | 1 | 0.136 | 0.79 | 1.47 |
| Li7–C11 | 2.270 | 1 | 0.125 | 0.82 | 1.45 |
| Li8–C7 | 2.292 | 1 | 0.118 | 0.83 | 1.47 |
| Li6–C9 | 2.325 | 1 | 0.124 | 0.81 | 1.51 |
| Li1–C5 | 2.339 | 1 | 0.112 | 0.82 | 1.52 |
| Li7–C12 | 2.341 | 1 | 0.119 | 0.82 | 1.52 |
| Li1–C6 | 2.377 | 1 | 0.109 | 0.83 | 1.55 |
| Na1–C1 | 2.484 | 1 | 0.122 | 1.09 | 1.39 |
| Na4–C3 | 2.520 | 1 | 0.116 | 1.11 | 1.41 |
| Na9–C9 | 2.579 | 1 | 0.104 | 1.11 | 1.47 |
| Na3–C11 | 2.601 | 1 | 0.104 | 1.12 | 1.48 |
| Na8–C3 | 2.604 | 1 | 0.098 | 1.12 | 1.48 |
| Na3–C3 | 2.634 | 1 | 0.095 | 1.13 | 1.50 |
| Na5–C1 | 2.638 | 1 | 0.105 | 1.11 | 1.53 |
| Na2–C10 | 2.650 | 1 | 0.090 | 1.14 | 1.51 |
| Na7–C9 | 2.657 | 1 | 0.096 | 1.12 | 1.54 |
| Na4–C12 | 2.658 | 1 | 0.095 | 1.12 | 1.54 |
| Na8–C9 | 2.663 | 1 | 0.092 | 1.15 | 1.52 |
| Na5–C10 | 2.666 | 1 | 0.091 | 1.15 | 1.52 |
| Na5–C2 | 2.674 | 1 | 0.093 | 1.12 | 1.55 |
| Na8–C5 | 2.684 | 1 | 0.087 | 1.15 | 1.53 |
| Na8–C7 | 2.686 | 1 | 0.087 | 1.15 | 1.53 |
| Na3–C12 | 2.698 | 1 | 0.096 | 1.13 | 1.56 |
| Na6–C6 | 2.699 | 1 | 0.089 | 1.13 | 1.57 |
| Na8–C8 | 2.710 | 1 | 0.087 | 1.14 | 1.57 |
| Na6–C5 | 2.732 | 1 | 0.087 | 1.15 | 1.58 |
| Na8–C10 | 2.739 | 1 | 0.087 | 1.15 | 1.59 |
| Na5–C6 | 2.748 | 1 | 0.077 | 1.15 | 1.59 |
| Na8–C4 | 2.759 | 1 | 0.088 | 1.16 | 1.60 |
| Na2–C8 | 2.773 | 1 | 0.074 | 1.16 | 1.61 |
| Na3–C4 | 2.779 | 1 | 0.086 | 1.14 | 1.64 |
| Na2–C5 | 2.785 | 1 | 0.072 | 1.17 | 1.62 |
| Na4–C4 | 2.786 | 1 | 0.097 | 1.14 | 1.64 |
| Na8–C6 | 2.788 | 1 | 0.080 | 1.17 | 1.62 |
| Na9–C10 | 2.809 | 1 | 0.088 | 1.15 | 1.66 |
| Li3–Ga8 | 2.662 | 1 | 0.093 | 0.88 | 1.78 |
| Li2–Ga8 | 2.705 | 1 | 0.084 | 0.89 | 1.81 |
| Li3–Ga7 | 2.829 | 1 | 0.072 | 0.91 | 1.92 |
| Li9–In9 | 2.862 | 1 | 0.082 | 0.89 | 1.97 |
| Li2–In9 | 2.871 | 1 | 0.077 | 0.92 | 1.95 |
| Li7–In9 | 2.951 | 1 | 0.069 | 0.91 | 2.04 |
| Li7–In3 | 2.979 | 1 | 0.063 | 0.92 | 2.06 |
| Li3–In5 | 3.000 | 1 | 0.068 | 0.93 | 2.07 |
| Li2–In5 | 3.034 | 1 | 0.061 | 0.94 | 2.09 |
| Li9–In3 | 3.107 | 1 | 0.062 | 0.93 | 2.17 |
| Li3–In3 | 3.205 | 1 | 0.046 | 0.99 | 2.21 |
| Li3–In9 | 3.366 | 1 | 0.045 | 1.01 | 2.36 |
| Na3–Ga8 | 2.963 | 1 | 0.081 | 1.19 | 1.78 |
| Na4–Ga8 | 3.003 | 1 | 0.079 | 1.20 | 1.80 |
| Na1–Ga6 | 3.012 | 1 | 0.068 | 1.20 | 1.81 |
| Na7–Ga6 | 3.145 | 1 | 0.070 | 1.20 | 1.95 |
| Na4–Ga2 | 3.213 | 1 | 0.061 | 1.25 | 1.96 |
| Na6–Ga1 | 3.247 | 1 | 0.050 | 1.27 | 1.98 |
| Na6–Ga6 | 3.284 | 1 | 0.048 | 1.28 | 2.00 |
| Na9–Ga6 | 3.292 | 1 | 0.049 | 1.28 | 2.01 |
| Na6–Ga6 | 3.464 | 1 | 0.035 | 1.32 | 2.15 |
| Na1–Ga1 | 3.525 | 1 | 0.041 | 1.34 | 2.19 |
| Li6–Li9 | 2.630 | 1 | 0.060 | 1.03 | 1.60 |
| Li7–Li8 | 2.760 | 1 | 0.053 | 1.74 | 1.02 |
| Li3–Li9 | 2.878 | 1 | 0.055 | 1.81 | 1.06 |
| Na5–In4 | 3.163 | 1 | 0.072 | 1.20 | 1.96 |
| Na2–In8 | 3.231 | 1 | 0.066 | 1.23 | 2.00 |
| Na1–In4 | 3.237 | 1 | 0.055 | 1.26 | 1.97 |
| Na1–In8 | 3.245 | 1 | 0.058 | 1.23 | 2.01 |
| Na9–In4 | 3.311 | 1 | 0.051 | 1.26 | 2.05 |
| Na1–In1 | 3.320 | 1 | 0.053 | 1.26 | 2.06 |
| Na3–In3 | 3.359 | 1 | 0.052 | 1.28 | 2.08 |
| Na9–In7 | 3.372 | 1 | 0.047 | 1.28 | 2.09 |
| Na9–In8 | 3.386 | 1 | 0.051 | 1.25 | 2.13 |
| Na3–In2 | 3.390 | 1 | 0.054 | 1.29 | 2.10 |
| Na4–In3 | 3.411 | 1 | 0.050 | 1.26 | 2.15 |
| Na9–In8 | 3.462 | 1 | 0.041 | 1.32 | 2.15 |
| Na6–In7 | 3.496 | 1 | 0.039 | 1.33 | 2.17 |
| Na9–In1 | 3.534 | 1 | 0.043 | 1.31 | 2.23 |
| Na6–In8 | 3.545 | 1 | 0.041 | 1.31 | 2.23 |
| Na1–In4 | 3.588 | 1 | 0.043 | 1.33 | 2.26 |
| Na6–In4 | 3.646 | 1 | 0.038 | 1.31 | 2.33 |
| Na6–In6 | 3.941 | 1 | 0.031 | 1.42 | 2.52 |
| Na5–Li8 | 2.783 | 1 | 0.040 | 1.42 | 1.36 |
| Na7–Li4 | 2.788 | 1 | 0.039 | 1.42 | 1.37 |
| Na7–Li5 | 2.817 | 1 | 0.034 | 1.44 | 1.38 |
| Na2–Li4 | 2.860 | 1 | 0.036 | 1.43 | 1.43 |
| Na5–Li5 | 2.881 | 1 | 0.039 | 1.44 | 1.44 |
| Na2–Li6 | 2.917 | 1 | 0.030 | 1.46 | 1.46 |
| Na2–Li8 | 2.924 | 1 | 0.036 | 1.43 | 1.49 |
| Na5–Li1 | 3.001 | 1 | 0.037 | 1.44 | 1.56 |
| Na4–Li1 | 3.014 | 1 | 0.037 | 1.42 | 1.60 |
| Na7–Li1 | 3.014 | 1 | 0.032 | 1.45 | 1.57 |
| Na5–Li6 | 3.049 | 1 | 0.042 | 1.40 | 1.65 |
| Na3–Li5 | 3.079 | 1 | 0.037 | 1.48 | 1.60 |
| Na3–Li9 | 3.114 | 1 | 0.037 | 1.40 | 1.71 |
| Na8–Li4 | 3.175 | 1 | 0.042 | 1.40 | 1.78 |
| Na8–Li4 | 3.217 | 1 | 0.038 | 1.38 | 1.83 |
| Na3–Li2 | 3.233 | 1 | 0.046 | 1.36 | 1.88 |
| Na8–Li8 | 3.341 | 1 | 0.041 | 1.37 | 1.97 |
| Na8–Li5 | 3.411 | 1 | 0.036 | 1.40 | 2.01 |
| Na4–Li7 | 3.447 | 1 | 0.035 | 1.45 | 2.00 |
| Na3–Na4 | 3.218 | 1 | 0.028 | 1.61 | 1.61 |
| Na3–Na4 | 3.235 | 1 | 0.027 | 1.59 | 1.65 |
| Na2–Na8 | 3.289 | 1 | 0.025 | 1.64 | 1.64 |
| Na7–Na8 | 3.389 | 1 | 0.026 | 1.73 | 1.66 |
| Na1–Na5 | 3.475 | 1 | 0.032 | 1.91 | 1.56 |
| Na7–Na9 | 3.494 | 1 | 0.028 | 1.85 | 1.64 |
| Na2–Na9 | 3.586 | 1 | 0.021 | 1.65 | 1.94 |
| Na5–Na6 | 3.587 | 1 | 0.022 | 1.90 | 1.69 |
| Na1–Na7 | 3.607 | 1 | 0.023 | 1.98 | 1.62 |
| Na5–Na9 | 3.648 | 1 | 0.024 | 2.01 | 1.64 |
| Na6–Na7 | 3.696 | 1 | 0.023 | 1.66 | 2.03 |
| Na2–Na6 | 3.718 | 1 | 0.024 | 2.04 | 1.67 |
| Na6–Na7 | 3.759 | 1 | 0.023 | 1.65 | 2.11 |
| Na1–Na2 | 3.869 | 1 | 0.025 | 2.32 | 1.55 |
| Na1–Na9 | 3.910 | 1 | 0.024 | 2.31 | 1.60 |
| Na1–Na5 | 3.952 | 1 | 0.025 | 1.58 | 2.37 |
| Na6–Na9 | 4.194 | 1 | 0.021 | 1.64 | 2.56 |
| Na1–Na6 | 4.283 | 1 | 0.019 | 2.66 | 1.63 |

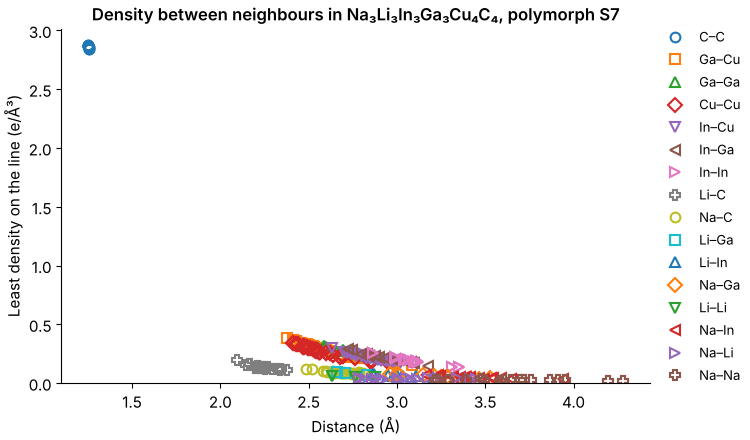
The least electron density on the straight line between each pair of neighbours, against their distance.

This is the density in e/Å³ along the densest contact of each pair of elements, against the share of the way from the first atom to the second.

| Share | C–C, 1.25 Å | Ga–Cu, 2.38 Å | Ga–Ga, 2.59 Å | Cu–Cu, 2.41 Å | In–Cu, 2.63 Å | In–Ga, 2.72 Å | In–In, 2.86 Å | Li–C, 2.09 Å | Na–C, 2.48 Å | Li–Ga, 2.66 Å | Li–In, 2.86 Å | Na–Ga, 2.96 Å | Li–Li, 2.63 Å | Na–In, 3.16 Å | Na–Li, 3.23 Å | Na–Na, 3.47 Å |
| --- | --- | --- | --- | --- | --- | --- | --- | --- | --- | --- | --- | --- | --- | --- | --- | --- |
| 0.15 | 15.7 | 27.9 | 21 | 24.8 | 20.8 | 19.8 | 18 | 3.28 | 9.45 | 1.43 | 1.08 | 5.43 | 1.5 | 4.3 | 3.95 | 2.97 |
| 0.20 | 5.96 | 9.2 | 6.2 | 9.3 | 10.3 | 9.19 | 7.57 | 1.2 | 3.6 | 0.432 | 0.308 | 1.69 | 0.452 | 1.24 | 1.11 | 0.762 |
| 0.25 | 3.56 | 3.13 | 2.06 | 3.44 | 4.14 | 3.55 | 2.78 | 0.493 | 1.35 | 0.162 | 0.118 | 0.544 | 0.158 | 0.379 | 0.328 | 0.213 |
| 0.30 | 3 | 1.3 | 0.901 | 1.44 | 1.69 | 1.44 | 1.13 | 0.255 | 0.53 | 0.0986 | 0.0824 | 0.199 | 0.0805 | 0.139 | 0.115 | 0.0743 |
| 0.35 | 2.89 | 0.704 | 0.535 | 0.74 | 0.802 | 0.689 | 0.567 | 0.197 | 0.235 | 0.0955 | 0.0871 | 0.0991 | 0.0625 | 0.0779 | 0.0586 | 0.0406 |
| 0.40 | 2.87 | 0.492 | 0.397 | 0.477 | 0.47 | 0.419 | 0.364 | 0.215 | 0.138 | 0.112 | 0.105 | 0.0804 | 0.0604 | 0.0736 | 0.047 | 0.0335 |
| 0.45 | 2.88 | 0.411 | 0.337 | 0.369 | 0.343 | 0.32 | 0.284 | 0.274 | 0.123 | 0.138 | 0.133 | 0.0921 | 0.0616 | 0.09 | 0.0475 | 0.0323 |
| 0.50 | 2.88 | 0.388 | 0.316 | 0.345 | 0.301 | 0.291 | 0.26 | 0.364 | 0.151 | 0.174 | 0.172 | 0.119 | 0.0624 | 0.119 | 0.0513 | 0.0322 |
| 0.55 | 2.89 | 0.415 | 0.327 | 0.372 | 0.306 | 0.3 | 0.275 | 0.492 | 0.209 | 0.226 | 0.233 | 0.159 | 0.063 | 0.165 | 0.0554 | 0.0321 |
| 0.60 | 2.88 | 0.525 | 0.377 | 0.48 | 0.362 | 0.347 | 0.346 | 0.673 | 0.3 | 0.306 | 0.341 | 0.221 | 0.0628 | 0.239 | 0.0584 | 0.0331 |
| 0.65 | 2.9 | 0.806 | 0.508 | 0.749 | 0.523 | 0.456 | 0.546 | 0.927 | 0.439 | 0.451 | 0.567 | 0.322 | 0.0657 | 0.382 | 0.0603 | 0.0402 |
| 0.70 | 3.01 | 1.55 | 0.872 | 1.45 | 0.957 | 0.734 | 1.11 | 1.25 | 0.646 | 0.785 | 1.14 | 0.525 | 0.0831 | 0.719 | 0.0629 | 0.074 |
| 0.75 | 3.57 | 3.67 | 2.04 | 3.45 | 2.24 | 1.61 | 2.78 | 1.63 | 0.921 | 1.79 | 2.79 | 1.09 | 0.159 | 1.72 | 0.0787 | 0.213 |
| 0.80 | 5.97 | 9.81 | 6.2 | 9.33 | 6.37 | 4.86 | 7.59 | 2.06 | 1.24 | 5.43 | 7.57 | 3.2 | 0.449 | 4.98 | 0.171 | 0.762 |
| 0.85 | 15.7 | 25.6 | 21 | 24.8 | 19.1 | 17.4 | 18 | 3.03 | 1.7 | 19 | 17.9 | 12.4 | 1.49 | 14.2 | 0.643 | 2.97 |

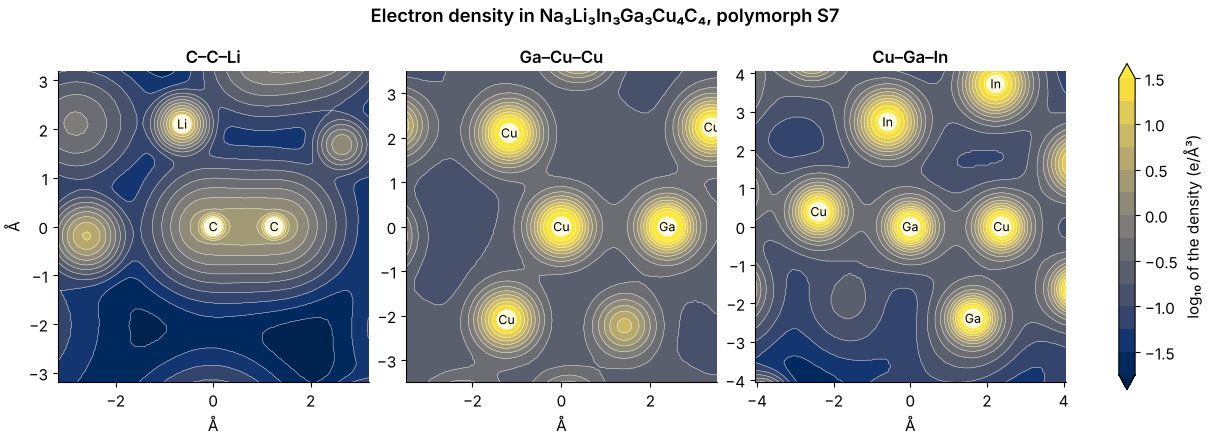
The density of all electrons in planes through C–C–Li, Ga–Cu–Cu and Cu–Ga–In, with contours a quarter of a decade apart. Atoms within 0.35 Å of a plane are labelled.

The electron localisation function, ELF, is near 1 where electrons pair, 0.5 in a uniform gas, and near 0 between closed shells. It was found from the smooth valence orbitals on a grid of 40×56×108 points, so it is only qualitative near a nucleus, and means nothing inside the cores. These are its values along the same lines.

| Share | C–C | Ga–Cu | Ga–Ga | Cu–Cu | In–Cu | In–Ga | In–In | Li–C | Na–C | Li–Ga | Li–In | Na–Ga | Li–Li | Na–In | Na–Li | Na–Na |
| --- | --- | --- | --- | --- | --- | --- | --- | --- | --- | --- | --- | --- | --- | --- | --- | --- |
| 0.25 | 0.52 | 0.19 | 0.27 | 0.17 | 0.15 | 0.17 | 0.20 | 0.34 | 0.34 | 0.04 | 0.00 | 0.29 | 0.12 | 0.23 | 0.22 | 0.15 |
| 0.30 | 0.70 | 0.30 | 0.37 | 0.22 | 0.24 | 0.25 | 0.27 | 0.03 | 0.24 | 0.02 | 0.03 | 0.09 | 0.00 | 0.06 | 0.04 | 0.02 |
| 0.35 | 0.82 | 0.36 | 0.42 | 0.21 | 0.26 | 0.25 | 0.26 | 0.03 | 0.09 | 0.08 | 0.16 | 0.02 | 0.03 | 0.02 | 0.02 | 0.02 |
| 0.40 | 0.88 | 0.37 | 0.44 | 0.20 | 0.23 | 0.23 | 0.27 | 0.24 | 0.02 | 0.31 | 0.49 | 0.05 | 0.04 | 0.11 | 0.03 | 0.03 |
| 0.45 | 0.90 | 0.37 | 0.50 | 0.24 | 0.25 | 0.30 | 0.35 | 0.67 | 0.05 | 0.52 | 0.62 | 0.22 | 0.07 | 0.43 | 0.06 | 0.06 |
| 0.50 | 0.91 | 0.36 | 0.53 | 0.27 | 0.30 | 0.44 | 0.38 | 0.92 | 0.27 | 0.56 | 0.59 | 0.49 | 0.08 | 0.66 | 0.09 | 0.08 |
| 0.55 | 0.90 | 0.29 | 0.45 | 0.24 | 0.29 | 0.48 | 0.30 | 0.96 | 0.54 | 0.50 | 0.47 | 0.59 | 0.07 | 0.62 | 0.11 | 0.06 |
| 0.60 | 0.88 | 0.22 | 0.36 | 0.21 | 0.23 | 0.44 | 0.22 | 0.96 | 0.70 | 0.42 | 0.34 | 0.51 | 0.04 | 0.47 | 0.11 | 0.03 |
| 0.65 | 0.83 | 0.22 | 0.34 | 0.22 | 0.20 | 0.41 | 0.23 | 0.96 | 0.75 | 0.40 | 0.31 | 0.43 | 0.02 | 0.34 | 0.08 | 0.01 |
| 0.70 | 0.72 | 0.22 | 0.31 | 0.23 | 0.22 | 0.38 | 0.25 | 0.95 | 0.75 | 0.36 | 0.30 | 0.41 | 0.02 | 0.32 | 0.03 | 0.02 |
| 0.75 | 0.55 | 0.16 | 0.22 | 0.17 | 0.20 | 0.29 | 0.20 | 0.93 | 0.70 | 0.27 | 0.22 | 0.34 | 0.02 | 0.28 | 0.03 | 0.16 |

| Pair | Mean ELF where the density is least |
| --- | --- |
| C–C | 0.88 |
| Ga–Cu | 0.34 |
| Ga–Ga | 0.47 |
| Cu–Cu | 0.25 |
| In–Cu | 0.28 |
| In–Ga | 0.37 |
| In–In | 0.35 |
| Li–C | 0.04 |
| Na–C | 0.03 |
| Li–Ga | 0.04 |
| Li–In | 0.03 |
| Na–Ga | 0.04 |
| Li–Li | 0.04 |
| Na–In | 0.04 |
| Na–Li | 0.03 |
| Na–Na | 0.04 |

Its maxima above 0.6 that lie over 0.45 Å from every nucleus mark bonding pairs, lone pairs, or the closed outer shell of an anion or a cation. One this close to a heavy atom can lie inside its core. In a void with almost no density the function is unreliable. This is the highest beside each site.

| Nearest site | ELF | Fractional position | Distance (Å) | Next nearest | Its distance (Å) |
| --- | --- | --- | --- | --- | --- |
| C3 | 0.97 | 0.225 0.054 0.250 | 0.82 | Li2 | 1.30 |
| C12 | 0.96 | 0.750 0.393 0.324 | 0.87 | Li1 | 1.51 |
| C2 | 0.96 | 0.675 0.500 0.444 | 0.83 | Li1 | 1.71 |
| C10 | 0.96 | 0.925 0.732 0.454 | 0.87 | Li8 | 1.51 |
| C6 | 0.96 | 0.025 0.304 0.463 | 0.80 | Li5 | 1.60 |
| C11 | 0.96 | 0.175 0.589 0.306 | 0.86 | Li9 | 1.40 |
| C9 | 0.96 | 0.325 0.964 0.463 | 0.82 | Li4 | 1.63 |
| C5 | 0.96 | 0.625 0.089 0.454 | 0.81 | Li4 | 1.55 |
| C8 | 0.96 | 0.500 0.839 0.380 | 0.87 | Li4 | 1.65 |
| C4 | 0.96 | 0.350 0.268 0.380 | 0.83 | Li5 | 1.70 |
| C1 | 0.96 | 0.275 0.554 0.491 | 0.80 | Na5 | 1.86 |
| C7 | 0.96 | 0.725 0.750 0.259 | 0.77 | Li7 | 1.48 |
| Ga6 | 0.84 | 0.425 0.250 0.593 | 1.57 | Na7 | 1.70 |
| Ga8 | 0.83 | 0.775 0.107 0.213 | 1.73 | Na4 | 2.07 |
| In9 | 0.80 | 0.150 0.786 0.204 | 1.78 | Li9 | 1.89 |
| In8 | 0.77 | 0.600 0.875 0.593 | 1.80 | Na2 | 1.81 |
| In3 | 0.76 | 0.425 0.482 0.213 | 1.88 | Li9 | 2.08 |
| In4 | 0.73 | 0.025 0.464 0.611 | 1.79 | Na5 | 1.93 |
| Ga2 | 0.61 | 0.725 0.250 0.120 | 1.39 | Ga8 | 1.58 |

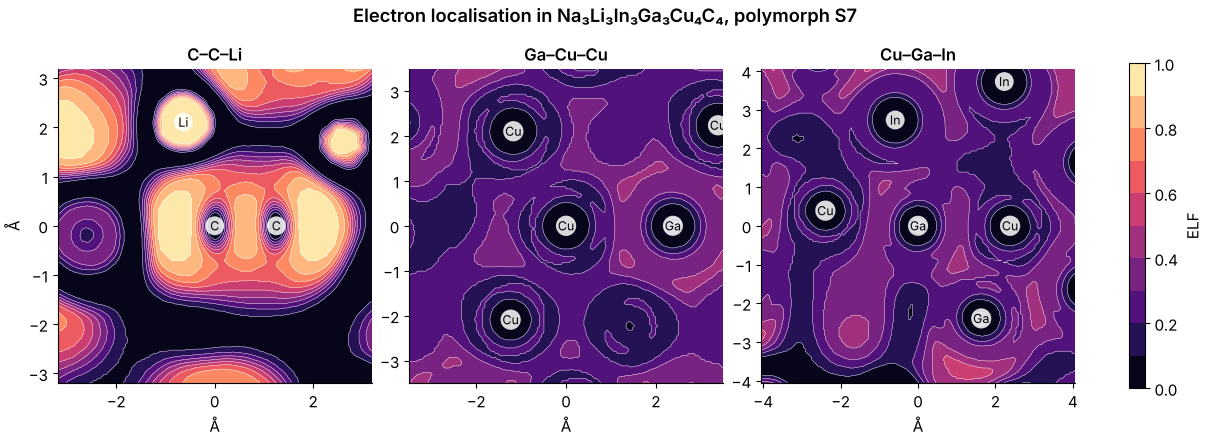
The electron localisation function of the valence electrons in planes through C–C–Li, Ga–Cu–Cu and Cu–Ga–In. Atoms within 0.35 Å of a plane are labelled, and values inside their cores mean nothing. Any specks or ragged edges where the density is low are numerical noise.

VASP averages an electron's electrostatic energy in the smooth density over a small sphere round each nucleus. Between atoms of one element, a lower energy tends to bind the core electrons more tightly. It isn't a core level, which also feels exchange and correlation, and the true shape of the atom's own shells inside its sphere. So calculated core levels can split by more or less. These are VASP's values in eV, with the atoms in order of atomic number.

```
 average (electrostatic) potential at core
       1 -41.8323       2 -42.3520       3 -42.8966       4 -41.8208       5 -42.0087
       6 -41.9694       7 -42.4959       8 -42.0737       9 -42.4698      10-117.2937
      11-117.4519      12-117.6728      13-117.6270      14-117.4073      15-117.4334
      16-117.8163      17-117.8648      18-117.3575      19-117.3764      20-117.9795
      21-117.9861      22 -50.9929      23 -51.1009      24 -51.2451      25 -51.1252
      26 -50.7245      27 -51.2784      28 -51.0160      29 -50.7644      30 -51.1983
      31 -61.2800      32 -61.4942      33 -61.5577      34 -61.4057      35 -61.6437
      36 -61.5480      37 -61.6119      38 -61.6386      39 -61.6813      40 -61.6931
      41 -61.4049      42 -61.6288      43 -71.2512      44 -71.2929      45 -71.2708
      46 -71.3742      47 -71.1856      48 -70.9574      49 -71.3320      50 -70.9622
      51 -71.2441      52 -80.2613      53 -80.2990      54 -80.2146      55 -80.0915
      56 -80.3264      57 -80.4070      58 -80.3363      59 -80.1083      60 -80.1157
```

| Site | Energy at the core (eV) | Below the element's mean (eV) | Madelung potential of the Bader charges (V) | Of the nominal charges (V) |
| --- | --- | --- | --- | --- |
| Na1 | -50.993 | -0.06 | -0.61 | -25.28 |
| Na2 | -51.101 | +0.05 | +7.63 | -115.68 |
| Na3 | -51.245 | +0.20 | -1.21 | -65.07 |
| Na4 | -51.125 | +0.08 | -0.73 | -64.10 |
| Na5 | -50.724 | -0.33 | +7.47 | -110.61 |
| Na6 | -51.278 | +0.23 | +0.01 | -29.41 |
| Na7 | -51.016 | -0.03 | +7.10 | -112.90 |
| Na8 | -50.764 | -0.29 | +5.47 | -147.67 |
| Na9 | -51.198 | +0.15 | +0.40 | -32.14 |
| Li1 | -41.832 | -0.38 | +6.26 | -158.52 |
| Li2 | -42.352 | +0.14 | -5.05 | -31.26 |
| Li3 | -42.897 | +0.68 | -3.64 | -22.53 |
| Li4 | -41.821 | -0.39 | +5.68 | -156.64 |
| Li5 | -42.009 | -0.20 | +5.99 | -159.57 |
| Li6 | -41.969 | -0.24 | +7.26 | -160.99 |
| Li7 | -42.496 | +0.28 | +0.37 | -76.56 |
| Li8 | -42.074 | -0.14 | +7.22 | -160.45 |
| Li9 | -42.470 | +0.26 | +2.15 | -94.04 |
| In1 | -80.261 | +0.02 | -10.38 | +83.72 |
| In2 | -80.299 | +0.06 | -11.53 | +77.13 |
| In3 | -80.215 | -0.03 | -1.28 | +33.73 |
| In4 | -80.091 | -0.15 | +1.18 | +31.49 |
| In5 | -80.326 | +0.09 | -9.42 | +74.09 |
| In6 | -80.407 | +0.17 | -12.79 | +92.93 |
| In7 | -80.336 | +0.10 | -9.07 | +78.78 |
| In8 | -80.108 | -0.13 | +2.79 | +27.42 |
| In9 | -80.116 | -0.12 | -0.51 | +34.51 |
| Ga1 | -71.251 | +0.04 | -8.36 | +79.70 |
| Ga2 | -71.293 | +0.09 | -9.85 | +68.57 |
| Ga3 | -71.271 | +0.06 | -17.44 | +116.60 |
| Ga4 | -71.374 | +0.17 | -16.82 | +115.32 |
| Ga5 | -71.186 | -0.02 | -12.09 | +94.82 |
| Ga6 | -70.957 | -0.25 | +4.40 | +27.11 |
| Ga7 | -71.332 | +0.12 | -10.83 | +82.31 |
| Ga8 | -70.962 | -0.25 | +2.06 | +29.66 |
| Ga9 | -71.244 | +0.04 | -17.07 | +109.40 |
| Cu1 | -61.280 | -0.27 | -12.00 | +99.59 |
| Cu2 | -61.494 | -0.05 | -13.14 | +99.46 |
| Cu3 | -61.558 | +0.01 | -15.56 | +113.25 |
| Cu4 | -61.406 | -0.14 | -14.35 | +112.42 |
| Cu5 | -61.644 | +0.09 | -13.51 | +114.02 |
| Cu6 | -61.548 | 0.00 | -14.20 | +114.72 |
| Cu7 | -61.612 | +0.06 | -14.94 | +113.83 |
| Cu8 | -61.639 | +0.09 | -13.93 | +115.33 |
| Cu9 | -61.681 | +0.13 | -14.53 | +116.38 |
| Cu10 | -61.693 | +0.14 | -13.84 | +108.46 |
| Cu11 | -61.405 | -0.14 | -14.89 | +112.38 |
| Cu12 | -61.629 | +0.08 | -12.72 | +96.02 |
| C1 | -117.294 | -0.31 | +17.62 | -103.42 |
| C2 | -117.452 | -0.15 | +18.32 | -110.93 |
| C3 | -117.673 | +0.07 | +19.12 | -85.38 |
| C4 | -117.627 | +0.02 | +11.04 | -112.65 |
| C5 | -117.407 | -0.20 | +17.48 | -109.07 |
| C6 | -117.433 | -0.17 | +16.92 | -108.48 |
| C7 | -117.816 | +0.21 | +16.67 | -86.81 |
| C8 | -117.865 | +0.26 | +17.44 | -112.33 |
| C9 | -117.358 | -0.25 | +17.67 | -108.29 |
| C10 | -117.376 | -0.23 | +18.04 | -110.93 |
| C11 | -117.980 | +0.37 | +19.57 | -101.40 |
| C12 | -117.986 | +0.38 | +14.19 | -103.30 |

The Madelung potentials are Ewald sums over point charges at the other nuclei. A higher one binds electrons more tightly, but it leaves out the atom's own charge and the shapes of its neighbours, so it need not follow small shifts. Their energy, E = ½ Σ qV, is -0.41 eV per atom with the Bader charges and 48.85 with the nominal ones.

Maxima of the density away from the nuclei hold 0.066 electrons per atom, which are counted for no atom.

## Thermal expansion and heat capacity of polymorph S7

The phonons here are calculated in the learned interatomic potential that was used for the structure search.

A harmonic crystal doesn't expand. A real one does because its frequencies change with strain, so that straining it can lower the phonons' free energy at the cost of some elastic energy. Two routes are taken. The first expands to first order about the static structure, which gives every direction. The second finds the least of the free energy over several volumes, which also gives the bulk modulus against temperature, but it keeps the static shape of the cell at each volume. Neither includes the change of frequency that the phonons' own amplitudes bring.

### Polymorph S7

The structure (P1, 60 atoms) was taken from DFT and relaxed again in the learned potential, since phonons need a structure at rest in the forces that are used. Its volume went from 16.792 to 16.931 Å³ per atom, a change of 0.8%, and the furthest that an atom moved within the cell was 0.222 Å. The conventional cell is then a = 6.376, b = 9.394 and c = 17.504 Å, with α = 91.7°, β = 96.6° and γ = 102.3°.

The force constants come from moving each of the 60 atoms of the primitive cell by ±0.02 Å along three axes, in a supercell of 2520 atoms whose shortest repeat is 36.3 Å. On a mesh of 10×8×4 wave vectors, which avoids Γ, the frequencies reach 56.65 THz and average 7.03 THz. The lowest is 0.18 THz, so none is imaginary.

The mesh's modes are spread as follows, per atom of the crystal. Each mode is divided among the elements by their shares of its kinetic energy.

| Frequency (THz) | All | Li | C | Na | Cu | Ga | In |
| --- | --- | --- | --- | --- | --- | --- | --- |
| 0.00 to 1.89 | 0.2996 | 0.0041 | 0.0095 | 0.0196 | 0.0659 | 0.0753 | 0.1252 |
| 1.89 to 3.78 | 0.8182 | 0.0209 | 0.0427 | 0.1905 | 0.1785 | 0.1519 | 0.2337 |
| 3.78 to 5.67 | 0.7198 | 0.0437 | 0.0867 | 0.1754 | 0.2083 | 0.1276 | 0.0781 |
| 5.67 to 7.55 | 0.4591 | 0.0581 | 0.1300 | 0.0499 | 0.1261 | 0.0827 | 0.0122 |
| 7.55 to 9.44 | 0.2367 | 0.0397 | 0.1541 | 0.0088 | 0.0212 | 0.0123 | 0.0006 |
| 9.44 to 11.33 | 0.1456 | 0.1006 | 0.0421 | 0.0028 | 0.0000 | 0.0000 | 0.0001 |
| 11.33 to 13.22 | 0.1377 | 0.1146 | 0.0208 | 0.0022 | 0.0000 | 0.0000 | 0.0001 |
| 13.22 to 15.11 | 0.0833 | 0.0682 | 0.0142 | 0.0008 | 0.0000 | 0.0001 | 0.0001 |
| 54.77 to 56.66 | 0.1000 | 0.0000 | 0.1000 | 0.0000 | 0.0000 | 0.0000 | 0.0000 |

#### Heat capacity and entropy

With x = hν/kT, a mode adds k·x²eˣ/(eˣ − 1)² to the heat capacity, k[x/(eˣ − 1) − ln(1 − e⁻ˣ)] to the entropy, and hν/2 + kT ln(1 − e⁻ˣ) to the free energy. These are averaged over the mesh, and given per atom. The mean square frequency is 143.28 THz², which corresponds to a Debye temperature of (h/k)·√(5⟨ν²⟩/3) = 742 K.

| T (K) | Free energy (meV) | Energy (meV) | Entropy (k) | Cv (k) | Cv (J/(g K)) |
| --- | --- | --- | --- | --- | --- |
| 0 | 43.61 | 43.61 | 0.0000 | 0.0000 | 0.0000 |
| 30 | 43.43 | 43.98 | 0.2118 | 0.4298 | 0.0756 |
| 40 | 43.19 | 44.46 | 0.3701 | 0.6836 | 0.1202 |
| 50 | 42.79 | 45.16 | 0.5493 | 0.9283 | 0.1632 |
| 75 | 41.09 | 47.73 | 1.0271 | 1.4364 | 0.2526 |
| 100 | 38.38 | 51.24 | 1.4930 | 1.7986 | 0.3163 |
| 125 | 34.69 | 55.41 | 1.9234 | 2.0546 | 0.3613 |
| 150 | 30.12 | 60.04 | 2.3152 | 2.2380 | 0.3936 |
| 200 | 18.63 | 70.24 | 2.9942 | 2.4710 | 0.4345 |
| 250 | 4.47 | 81.19 | 3.5612 | 2.6041 | 0.4579 |
| 300 | −11.94 | 92.60 | 4.0438 | 2.6860 | 0.4723 |
| 350 | −30.28 | 104.30 | 4.4621 | 2.7402 | 0.4819 |
| 400 | −50.32 | 116.19 | 4.8307 | 2.7786 | 0.4886 |
| 450 | −71.85 | 128.23 | 5.1597 | 2.8075 | 0.4937 |
| 500 | −94.73 | 140.38 | 5.4567 | 2.8303 | 0.4977 |
| 600 | −144.06 | 164.92 | 5.9759 | 2.8646 | 0.5037 |
| 700 | −197.51 | 189.72 | 6.4195 | 2.8895 | 0.5081 |
| 800 | −254.53 | 214.71 | 6.8066 | 2.9085 | 0.5115 |
| 900 | −314.69 | 239.84 | 7.1501 | 2.9232 | 0.5140 |
| 1000 | −377.66 | 265.08 | 7.4587 | 2.9348 | 0.5161 |

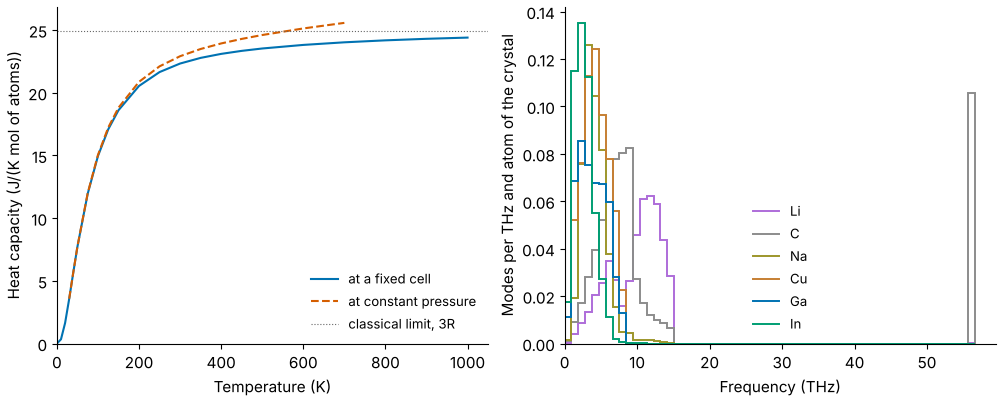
The lattice's heat capacity in S7 (left), and the density of the phonons from which it comes, divided among the elements by their shares of each mode's kinetic energy (right). The curve at constant pressure ends before the strain from warming passes 1.7% in the mean or 3% in one direction.

#### Stiffness

The cell was strained by ±0.6% in each of the six Voigt directions, with shears as engineering strains, and its atoms were relaxed each time. x, y and z are the Cartesian axes in which the conventional cell's unit vectors are a = (1.000, 0.000, 0.000), b = (−0.213, 0.977, 0.000), c = (−0.116, −0.056, 0.992). Stresses are in GPa, and positive in tension.

| Strain | xx | yy | zz | yz | xz | xy | Energy (meV/atom) | Largest shift (Å) |
| --- | --- | --- | --- | --- | --- | --- | --- | --- |
| +xx | 0.440 | 0.210 | 0.176 | −0.018 | −0.010 | −0.015 | 0.140 | 0.064 |
| −xx | −0.451 | −0.208 | −0.191 | 0.024 | 0.015 | 0.015 | 0.142 | 0.064 |
| +yy | 0.207 | 0.461 | 0.163 | −0.006 | −0.012 | −0.009 | 0.147 | 0.024 |
| −yy | −0.212 | −0.472 | −0.172 | 0.009 | 0.013 | 0.011 | 0.149 | 0.025 |
| +zz | 0.188 | 0.166 | 0.362 | 0.025 | 0.006 | −0.001 | 0.116 | 0.037 |
| −zz | −0.185 | −0.169 | −0.379 | −0.022 | −0.005 | 0.003 | 0.120 | 0.029 |
| +yz | −0.022 | −0.007 | 0.021 | 0.108 | 0.004 | −0.008 | 0.035 | 0.025 |
| −yz | 0.024 | 0.007 | −0.025 | −0.107 | −0.004 | 0.008 | 0.034 | 0.029 |
| +xz | −0.014 | −0.013 | 0.004 | 0.004 | 0.107 | 0.005 | 0.035 | 0.013 |
| −xz | 0.011 | 0.012 | −0.005 | −0.004 | −0.107 | −0.004 | 0.035 | 0.013 |
| +xy | −0.017 | −0.011 | −0.001 | −0.007 | 0.003 | 0.111 | 0.035 | 0.035 |
| −xy | 0.015 | 0.009 | 0.002 | 0.008 | −0.005 | −0.113 | 0.036 | 0.036 |

Each column of the stiffness is the difference between two such stresses over 0.012. So C₁₁ = (0.440 − (−0.451))/0.012 = 74.2 GPa. Making the matrix symmetric and giving it the relaxed structure's symmetry changes no entry by more than 0.3 GPa.

| C (GPa) | xx | yy | zz | yz | xz | xy |
| --- | --- | --- | --- | --- | --- | --- |
| xx | 74.2 | 34.9 | 30.8 | −3.7 | −2.0 | −2.5 |
| yy | 34.9 | 77.8 | 27.9 | −1.2 | −2.1 | −1.7 |
| zz | 30.8 | 27.9 | 61.8 | 3.9 | 0.8 | −0.3 |
| yz | −3.7 | −1.2 | 3.9 | 17.9 | 0.7 | −1.3 |
| xz | −2.0 | −2.1 | 0.8 | 0.7 | 17.9 | 0.7 |
| xy | −2.5 | −1.7 | −0.3 | −1.3 | 0.7 | 18.6 |

Its least eigenvalue is 15.5 GPa, so it resists every strain. Its inverse is the compliance S, and one over the sum of S's upper left nine entries is the static bulk modulus under even pressure, 43.7 GPa.

#### Grüneisen parameters

The force constants were calculated again in each of the twelve strained cells. A mode with eigenvector e and angular frequency ω then has γᵢ = −⟨e|∂D/∂εᵢ|e⟩/(2ω²) = −∂ln ω/∂εᵢ, where D is the dynamical matrix, and its volume parameter is the mean of γ along x, y and z. The optical modes at Γ are these. Modes within 0.005 THz share their mean. No separate long-range electric term is added to the phonons, so the splitting of longitudinal from transverse optical modes is missing at Γ and rough near it.

| Mode | THz | Mostly | γ xx | γ yy | γ zz | γ volume |
| --- | --- | --- | --- | --- | --- | --- |
| 4 | 0.73 | Cu 51% | 5.55 | −20.63 | −1.70 | −5.59 |
| 5 | 0.98 | Ga 49% | 2.69 | 1.38 | 1.86 | 1.98 |
| 6 | 1.03 | In 43% | −2.91 | 0.49 | 3.88 | 0.49 |
| 7 | 1.12 | In 47% | 1.78 | 1.84 | 0.59 | 1.40 |
| 8 | 1.21 | In 38% | 3.07 | 1.11 | 0.52 | 1.57 |
| 9 | 1.23 | In 50% | 4.98 | 0.00 | 0.24 | 1.74 |
| 10 | 1.30 | In 37% | 3.31 | 0.78 | 0.39 | 1.49 |
| 11 | 1.35 | Ga 32% | 3.53 | 0.85 | 1.13 | 1.84 |
| 12 | 1.38 | In 51% | 1.61 | 1.72 | 1.38 | 1.57 |
| 13 | 1.53 | In 38% | 2.99 | −0.05 | 0.78 | 1.24 |
| 14 | 1.55 | In 52% | 2.10 | 0.82 | 1.34 | 1.42 |
| 15 | 1.66 | In 39% | 0.68 | 1.36 | 1.05 | 1.03 |
| 16 | 1.68 | In 38% | 1.22 | 1.40 | 1.15 | 1.26 |
| 17 | 1.74 | In 36% | 1.40 | 1.52 | 0.50 | 1.14 |
| 18 | 1.83 | Ga 36% | 2.03 | 0.48 | 1.00 | 1.17 |
| 19 | 1.87 | In 44% | 2.48 | 1.42 | 0.90 | 1.60 |
| 20 | 1.94 | In 49% | 0.89 | 1.04 | 1.21 | 1.04 |
| 21 | 1.98 | In 40% | 0.18 | 2.15 | 1.68 | 1.34 |
| 22 | 2.06 | In 41% | 0.74 | 2.60 | 1.24 | 1.53 |
| 23 | 2.08 | In 33% | 2.22 | 1.17 | 0.67 | 1.35 |
| 24 | 2.11 | In 36% | 3.10 | 2.49 | 0.69 | 2.09 |
| 25 | 2.17 | In 33% | 2.16 | 2.01 | 1.11 | 1.76 |
| 26 | 2.20 | In 37% | 3.29 | 2.80 | 0.68 | 2.26 |
| 27 | 2.24 | In 40% | 1.75 | 1.22 | 1.20 | 1.39 |
| 28 | 2.27 | Ga 31% | 1.57 | 1.90 | 1.31 | 1.59 |
| 29 | 2.32 | In 34% | 2.30 | 3.82 | 1.27 | 2.46 |
| 30 | 2.34 | In 43% | 1.24 | 1.65 | 1.61 | 1.50 |
| 31 | 2.38 | In 51% | 2.61 | 1.58 | 0.45 | 1.55 |
| 32 | 2.44 | In 43% | 0.22 | 1.33 | 1.57 | 1.04 |
| 33 | 2.47 | In 47% | 1.13 | 0.97 | 0.97 | 1.02 |
| 34 | 2.53 | Na 31% | 1.93 | 1.57 | 0.91 | 1.47 |
| 35 | 2.57 | In 35% | 1.42 | 1.64 | 1.30 | 1.45 |
| 36 | 2.58 | Cu 32% | 1.72 | 2.07 | 1.14 | 1.65 |
| 37 | 2.62 | Ga 26% | 2.23 | 0.92 | 0.56 | 1.24 |
| 38 | 2.65 | Cu 33% | 2.33 | 1.66 | 1.57 | 1.85 |
| 39 | 2.70 | Na 41% | 2.71 | 1.93 | 1.63 | 2.09 |
| 40 | 2.71 | In 30% | 0.90 | 2.50 | 1.48 | 1.63 |
| 41 | 2.76 | In 33% | 1.64 | 1.05 | 1.42 | 1.37 |
| 42 | 2.79 | In 37% | 1.33 | 1.11 | 1.19 | 1.21 |
| 43 | 2.87 | Cu 34% | 1.98 | 1.03 | 0.95 | 1.32 |
| 44 | 2.89 | Na 27% | 1.54 | 1.48 | 1.18 | 1.40 |
| 45 | 2.90 | Na 55% | 2.81 | 1.58 | 1.54 | 1.98 |
| 46 | 2.94 | Ga 29% | 1.11 | 1.49 | 1.44 | 1.35 |
| 47 | 3.00 | In 37% | 1.04 | 1.92 | 1.20 | 1.38 |
| 48 | 3.01 | In 39% | 1.41 | 1.82 | 1.27 | 1.50 |
| 49 | 3.05 | In 30% | 2.30 | 1.45 | 0.63 | 1.46 |
| 50 | 3.14 | Na 36% | 2.12 | 2.05 | 1.20 | 1.79 |
| 51 | 3.16 | Na 25% | 2.50 | 1.41 | 0.71 | 1.54 |
| 52 | 3.24 | Cu 28% | 1.43 | 1.79 | 1.02 | 1.41 |
| 53 | 3.26 | Na 41% | 1.34 | 1.54 | 0.67 | 1.18 |
| 54 | 3.29 | Cu 31% | 2.08 | 2.51 | 0.70 | 1.76 |
| 55 | 3.33 | In 33% | 1.75 | 1.53 | 0.87 | 1.39 |
| 56 | 3.36 | Na 30% | 1.52 | 1.78 | 1.16 | 1.49 |
| 57 | 3.39 | In 30% | 1.48 | 1.38 | 1.26 | 1.37 |
| 58 | 3.42 | Na 34% | 1.31 | 1.82 | 0.97 | 1.37 |
| 59 | 3.43 | Cu 30% | 0.96 | 1.06 | 1.59 | 1.20 |
| 60 | 3.45 | Na 27% | 1.44 | 1.73 | 1.60 | 1.59 |
| 61 | 3.50 | Na 31% | 0.99 | 1.28 | 1.89 | 1.39 |
| 62 | 3.54 | Cu 29% | 1.17 | 1.16 | 1.65 | 1.32 |
| 63 | 3.60 | In 36% | 1.41 | 1.19 | 1.23 | 1.28 |
| 64 | 3.65 | Na 37% | 1.43 | 1.06 | 1.47 | 1.32 |
| 65 | 3.66 | Cu 34% | 1.43 | 1.06 | 1.47 | 1.32 |
| 66 | 3.68 | Cu 44% | 1.32 | 2.06 | 1.17 | 1.52 |
| 67 | 3.72 | Cu 32% | 1.61 | 1.69 | 1.30 | 1.53 |
| 68 | 3.80 | Cu 40% | 1.18 | 1.62 | 1.15 | 1.32 |
| 69 | 3.83 | Cu 27% | 1.58 | 1.55 | 1.40 | 1.51 |
| 70 | 3.87 | Cu 35% | 1.93 | 1.63 | 1.31 | 1.62 |
| 71 | 3.90 | Cu 42% | 0.81 | 1.77 | 1.02 | 1.20 |
| 72 | 3.95 | Cu 44% | 1.73 | 1.46 | 1.30 | 1.50 |
| 73 | 3.97 | Na 44% | 1.76 | 1.68 | 1.65 | 1.70 |
| 74 | 4.05 | Cu 46% | 1.37 | 1.37 | 1.37 | 1.37 |
| 75 | 4.12 | Na 39% | 1.34 | 1.69 | 2.11 | 1.71 |
| 76 | 4.14 | Na 39% | 0.56 | 1.78 | 1.77 | 1.37 |
| 77 | 4.19 | Cu 39% | 1.25 | 1.05 | 1.26 | 1.18 |
| 78 | 4.24 | Cu 34% | 0.80 | 1.34 | 1.66 | 1.27 |
| 79 | 4.27 | Na 39% | 1.59 | 1.55 | 1.78 | 1.64 |
| 80 | 4.29 | In 23% | 1.14 | 1.72 | 0.99 | 1.28 |
| 81 | 4.32 | Na 33% | 1.26 | 1.65 | 2.03 | 1.65 |
| 82 | 4.36 | Cu 34% | 1.38 | 2.12 | 1.16 | 1.55 |
| 83 | 4.40 | Cu 35% | 1.20 | 1.81 | 1.53 | 1.51 |
| 84 | 4.46 | Cu 42% | 0.59 | 1.85 | 1.37 | 1.27 |
| 85 | 4.49 | Na 38% | 1.73 | 1.34 | 1.67 | 1.58 |
| 86 | 4.54 | Cu 30% | 1.45 | 1.66 | 1.54 | 1.55 |
| 87 | 4.61 | Na 40% | 1.83 | 1.15 | 2.09 | 1.69 |
| 88 | 4.64 | Cu 42% | 2.02 | 1.77 | 1.44 | 1.74 |
| 89 | 4.68 | Cu 33% | 2.17 | 1.94 | 1.75 | 1.95 |
| 90 | 4.69 | Na 34% | 1.55 | 1.59 | 1.44 | 1.53 |
| 91 | 4.74 | Na 28% | 0.97 | 1.48 | 1.38 | 1.28 |
| 92 | 4.79 | Cu 39% | 0.72 | 1.57 | 1.33 | 1.20 |
| 93 | 4.84 | Cu 63% | 1.49 | 1.40 | 1.15 | 1.35 |
| 94 | 4.87 | Na 28% | 1.23 | 1.10 | 1.93 | 1.42 |
| 95 | 4.92 | Na 38% | 1.35 | 1.40 | 2.28 | 1.68 |
| 96 | 4.97 | Ga 27% | 1.70 | 1.64 | 1.47 | 1.60 |
| 97 | 4.97 | Cu 34% | 1.70 | 1.64 | 1.47 | 1.60 |
| 98 | 5.02 | Na 53% | 1.31 | 1.52 | 2.52 | 1.78 |
| 99 | 5.04 | Na 32% | 1.85 | 1.33 | 1.10 | 1.43 |
| 100 | 5.13 | C 43% | 1.61 | 1.07 | 1.67 | 1.45 |
| 101 | 5.18 | Na 38% | 2.06 | 1.49 | 1.95 | 1.84 |
| 102 | 5.22 | Cu 50% | 1.45 | 1.53 | 1.23 | 1.40 |
| 103 | 5.23 | Cu 36% | 1.45 | 2.37 | 1.31 | 1.71 |
| 104 | 5.28 | Na 43% | 0.88 | 1.40 | 2.19 | 1.49 |
| 105 | 5.33 | Cu 45% | 0.69 | 1.54 | 1.66 | 1.29 |
| 106 | 5.39 | Ga 28% | 1.29 | 1.48 | 1.56 | 1.44 |
| 107 | 5.47 | Cu 54% | 0.72 | 1.32 | 1.35 | 1.13 |
| 108 | 5.48 | Ga 39% | 0.67 | 0.96 | 1.61 | 1.08 |
| 109 | 5.60 | C 45% | 1.83 | 1.19 | 1.80 | 1.61 |
| 110 | 5.61 | C 26% | 1.49 | 1.66 | 1.88 | 1.68 |
| 111 | 5.70 | Ga 26% | 1.47 | 1.43 | 1.14 | 1.35 |
| 112 | 5.72 | Cu 45% | 1.24 | 1.70 | 1.18 | 1.37 |
| 113 | 5.80 | C 31% | 1.57 | 1.28 | 1.95 | 1.60 |
| 114 | 5.82 | Cu 34% | 1.46 | 1.41 | 1.36 | 1.41 |
| 115 | 5.85 | Cu 52% | 0.77 | 1.34 | 1.68 | 1.27 |
| 116 | 5.98 | Ga 43% | 0.46 | 1.58 | 1.34 | 1.13 |
| 117 | 6.02 | Cu 34% | 1.52 | 1.43 | 1.12 | 1.36 |
| 118 | 6.06 | C 25% | 1.49 | 1.22 | 0.94 | 1.22 |
| 119 | 6.13 | C 39% | 1.50 | 1.36 | 2.24 | 1.70 |
| 120 | 6.19 | C 45% | 1.28 | 0.87 | 1.92 | 1.36 |
| 121 | 6.24 | Cu 38% | 0.87 | 1.68 | 1.16 | 1.24 |
| 122 | 6.30 | Cu 35% | 1.93 | 1.70 | 0.80 | 1.48 |
| 123 | 6.35 | C 44% | 1.58 | 1.89 | 2.05 | 1.84 |
| 124 | 6.42 | C 27% | 1.68 | 1.59 | 1.38 | 1.55 |
| 125 | 6.47 | Cu 71% | 3.15 | 1.32 | 0.42 | 1.63 |
| 126 | 6.55 | C 57% | 1.55 | 1.37 | 1.64 | 1.52 |
| 127 | 6.69 | C 54% | 1.04 | 1.22 | 1.86 | 1.37 |
| 128 | 6.75 | Cu 50% | 1.71 | 1.56 | 0.78 | 1.35 |
| 129 | 6.84 | C 67% | 0.93 | 1.48 | 1.94 | 1.45 |
| 130 | 6.89 | Cu 62% | 2.31 | 1.66 | 0.52 | 1.50 |
| 131 | 6.96 | C 56% | 1.46 | 0.84 | 1.55 | 1.28 |
| 132 | 7.01 | Cu 61% | 1.17 | 1.62 | 1.04 | 1.28 |
| 133 | 7.03 | Cu 28% | 1.59 | 1.35 | 1.11 | 1.35 |
| 134 | 7.10 | Cu 42% | 2.09 | 1.49 | 0.60 | 1.39 |
| 135 | 7.14 | C 71% | 1.22 | 1.49 | 2.03 | 1.58 |
| 136 | 7.22 | Cu 67% | 2.54 | 1.57 | 0.34 | 1.48 |
| 137 | 7.34 | C 76% | 1.16 | 1.47 | 1.52 | 1.39 |
| 138 | 7.63 | C 71% | 0.74 | 1.24 | 0.62 | 0.86 |
| 139 | 7.70 | C 73% | 1.30 | 1.34 | 2.21 | 1.62 |
| 140 | 7.77 | C 78% | 1.15 | 1.09 | 1.41 | 1.22 |
| 141 | 7.82 | Cu 51% | 2.53 | 1.68 | 0.16 | 1.46 |
| 142 | 7.97 | C 83% | 1.35 | 1.65 | 1.10 | 1.37 |
| 143 | 7.99 | Cu 73% | 1.58 | 2.37 | 0.21 | 1.39 |
| 144 | 8.23 | C 79% | 1.29 | 1.18 | 1.85 | 1.44 |
| 145 | 8.33 | C 73% | 0.99 | 1.43 | 1.90 | 1.44 |
| 146 | 8.37 | C 87% | 1.33 | 1.35 | 1.35 | 1.34 |
| 147 | 8.71 | C 72% | 1.15 | 1.20 | 1.55 | 1.30 |
| 148 | 8.75 | C 75% | 0.98 | 1.14 | 1.48 | 1.20 |
| 149 | 8.85 | C 75% | 1.21 | 1.48 | 0.92 | 1.20 |
| 150 | 8.97 | C 64% | 0.96 | 1.12 | 1.48 | 1.18 |
| 151 | 9.23 | C 67% | 1.13 | 1.16 | 0.92 | 1.07 |
| 152 | 9.44 | C 65% | 1.51 | 1.44 | 1.24 | 1.40 |
| 153 | 9.52 | C 57% | 1.74 | 1.40 | 1.44 | 1.53 |
| 154 | 9.77 | Li 71% | 1.40 | 1.62 | 1.71 | 1.58 |
| 155 | 10.05 | Li 59% | 1.74 | 1.25 | 1.63 | 1.54 |
| 156 | 10.27 | Li 74% | 1.27 | 1.47 | 1.73 | 1.49 |
| 157 | 10.44 | Li 57% | 1.08 | 1.18 | 1.55 | 1.27 |
| 158 | 10.67 | Li 77% | 1.18 | 1.20 | 1.58 | 1.32 |
| 159 | 10.71 | Li 77% | 1.74 | 1.86 | 1.68 | 1.76 |
| 160 | 10.85 | Li 81% | 0.85 | 1.45 | 1.46 | 1.25 |
| 161 | 11.14 | Li 81% | 1.73 | 1.52 | 1.83 | 1.69 |
| 162 | 11.39 | Li 83% | 1.57 | 1.02 | 1.37 | 1.32 |
| 163 | 11.67 | Li 83% | 1.32 | 1.29 | 1.44 | 1.35 |
| 164 | 11.97 | Li 84% | 1.38 | 1.16 | 1.59 | 1.38 |
| 165 | 12.12 | Li 85% | 1.09 | 1.21 | 1.19 | 1.16 |
| 166 | 12.39 | Li 87% | 1.34 | 1.24 | 1.34 | 1.31 |
| 167 | 12.55 | Li 84% | 1.32 | 1.44 | 1.86 | 1.54 |
| 168 | 12.70 | Li 85% | 1.71 | 1.44 | 1.33 | 1.49 |
| 169 | 12.98 | Li 84% | 1.20 | 1.55 | 1.44 | 1.40 |
| 170 | 13.35 | Li 76% | 1.56 | 1.37 | 2.16 | 1.70 |
| 171 | 13.62 | Li 85% | 0.96 | 1.12 | 1.44 | 1.17 |
| 172 | 13.93 | Li 82% | 0.91 | 0.88 | 1.49 | 1.10 |
| 173 | 14.59 | Li 79% | 1.17 | 1.09 | 2.05 | 1.44 |
| 174 | 14.76 | Li 84% | 1.71 | 1.42 | 1.24 | 1.46 |
| 175 | 55.74 | C 100% | 0.16 | 0.16 | 0.01 | 0.11 |
| 176 | 56.06 | C 100% | 0.17 | 0.15 | 0.11 | 0.15 |
| 177 | 56.34 | C 100% | 0.13 | 0.15 | 0.09 | 0.12 |
| 178 | 56.47 | C 100% | 0.19 | 0.07 | 0.15 | 0.14 |
| 179 | 56.60 | C 100% | 0.11 | 0.10 | 0.21 | 0.14 |
| 180 | 56.65 | C 100% | 0.14 | 0.10 | 0.14 | 0.13 |

Over the whole mesh, with the branches numbered by frequency at each wave vector:

| Branch | Range (THz) | Mean γ | Its standard deviation | Heat capacity at 300 K (k) | Mostly |
| --- | --- | --- | --- | --- | --- |
| 1 | 0.18 to 0.54 | −26.92 | 19.68 | 1.000 | Cu 44% |
| 2 | 0.24 to 0.87 | 0.28 | 0.45 | 0.999 | In 37% |
| 3 | 0.43 to 1.05 | 0.61 | 1.43 | 0.998 | In 37% |
| 4 | 0.72 to 1.18 | 0.81 | 1.17 | 0.998 | In 41% |
| 5 | 0.91 to 1.24 | 1.26 | 0.51 | 0.997 | In 44% |
| 6 | 0.97 to 1.29 | 1.07 | 0.49 | 0.997 | In 46% |
| 7 | 1.05 to 1.37 | 0.99 | 0.46 | 0.997 | In 46% |
| 8 | 1.19 to 1.42 | 1.08 | 0.30 | 0.996 | In 47% |
| 9 | 1.23 to 1.47 | 1.13 | 0.33 | 0.996 | In 48% |
| 10 | 1.29 to 1.52 | 1.09 | 0.28 | 0.996 | In 47% |
| 11 | 1.35 to 1.59 | 1.22 | 0.27 | 0.995 | In 46% |
| 12 | 1.39 to 1.62 | 1.32 | 0.24 | 0.995 | In 47% |
| 13 | 1.50 to 1.67 | 1.20 | 0.25 | 0.995 | In 45% |
| 14 | 1.55 to 1.73 | 1.19 | 0.21 | 0.994 | In 44% |
| 15 | 1.62 to 1.77 | 1.20 | 0.24 | 0.994 | In 39% |
| 16 | 1.67 to 1.84 | 1.22 | 0.28 | 0.993 | In 37% |
| 17 | 1.72 to 1.89 | 1.29 | 0.22 | 0.993 | In 36% |
| 18 | 1.77 to 1.93 | 1.34 | 0.23 | 0.993 | In 36% |
| 19 | 1.83 to 2.01 | 1.27 | 0.25 | 0.992 | In 39% |
| 20 | 1.89 to 2.04 | 1.19 | 0.22 | 0.992 | In 40% |
| 21 | 1.94 to 2.08 | 1.20 | 0.25 | 0.991 | In 41% |
| 22 | 2.00 to 2.10 | 1.47 | 0.33 | 0.991 | In 37% |
| 23 | 2.04 to 2.16 | 1.51 | 0.25 | 0.991 | In 36% |
| 24 | 2.08 to 2.22 | 1.53 | 0.27 | 0.990 | In 35% |
| 25 | 2.13 to 2.25 | 1.52 | 0.35 | 0.990 | In 36% |
| 26 | 2.16 to 2.31 | 1.54 | 0.34 | 0.989 | In 33% |
| 27 | 2.19 to 2.35 | 1.52 | 0.36 | 0.989 | In 34% |
| 28 | 2.25 to 2.40 | 1.57 | 0.36 | 0.989 | In 33% |
| 29 | 2.29 to 2.44 | 1.52 | 0.29 | 0.988 | In 33% |
| 30 | 2.31 to 2.48 | 1.49 | 0.28 | 0.988 | In 32% |
| 31 | 2.35 to 2.53 | 1.58 | 0.22 | 0.988 | In 33% |
| 32 | 2.39 to 2.56 | 1.48 | 0.23 | 0.987 | In 36% |
| 33 | 2.42 to 2.59 | 1.54 | 0.20 | 0.987 | In 35% |
| 34 | 2.46 to 2.65 | 1.47 | 0.20 | 0.986 | In 33% |
| 35 | 2.49 to 2.67 | 1.50 | 0.18 | 0.986 | In 33% |
| 36 | 2.54 to 2.71 | 1.48 | 0.18 | 0.985 | In 33% |
| 37 | 2.57 to 2.75 | 1.51 | 0.17 | 0.985 | In 31% |
| 38 | 2.62 to 2.79 | 1.52 | 0.17 | 0.984 | In 30% |
| 39 | 2.67 to 2.82 | 1.56 | 0.21 | 0.984 | In 28% |
| 40 | 2.71 to 2.87 | 1.53 | 0.18 | 0.984 | In 27% |
| 41 | 2.73 to 2.92 | 1.51 | 0.17 | 0.983 | In 28% |
| 42 | 2.78 to 2.94 | 1.55 | 0.18 | 0.983 | Na 27% |
| 43 | 2.82 to 2.98 | 1.60 | 0.17 | 0.982 | Na 30% |
| 44 | 2.86 to 3.01 | 1.64 | 0.18 | 0.982 | Na 31% |
| 45 | 2.90 to 3.04 | 1.65 | 0.21 | 0.981 | Na 31% |
| 46 | 2.94 to 3.06 | 1.56 | 0.14 | 0.981 | Na 28% |
| 47 | 2.98 to 3.09 | 1.56 | 0.12 | 0.981 | Na 28% |
| 48 | 3.01 to 3.12 | 1.52 | 0.15 | 0.980 | Na 28% |
| 49 | 3.03 to 3.17 | 1.49 | 0.11 | 0.980 | Na 28% |
| 50 | 3.09 to 3.19 | 1.52 | 0.14 | 0.979 | Na 30% |
| 51 | 3.14 to 3.23 | 1.51 | 0.13 | 0.979 | Na 31% |
| 52 | 3.17 to 3.27 | 1.51 | 0.15 | 0.978 | Na 32% |
| 53 | 3.20 to 3.30 | 1.46 | 0.14 | 0.978 | Na 31% |
| 54 | 3.23 to 3.34 | 1.45 | 0.14 | 0.977 | In 27% |
| 55 | 3.27 to 3.37 | 1.44 | 0.13 | 0.977 | In 27% |
| 56 | 3.29 to 3.40 | 1.45 | 0.16 | 0.976 | In 26% |
| 57 | 3.35 to 3.43 | 1.50 | 0.16 | 0.976 | Na 26% |
| 58 | 3.36 to 3.46 | 1.46 | 0.13 | 0.975 | Cu 27% |
| 59 | 3.42 to 3.49 | 1.46 | 0.13 | 0.975 | Cu 28% |
| 60 | 3.45 to 3.52 | 1.43 | 0.11 | 0.974 | Cu 28% |
| 61 | 3.51 to 3.57 | 1.46 | 0.13 | 0.974 | Cu 28% |
| 62 | 3.52 to 3.60 | 1.45 | 0.12 | 0.973 | Cu 27% |
| 63 | 3.56 to 3.65 | 1.42 | 0.11 | 0.973 | Cu 27% |
| 64 | 3.61 to 3.68 | 1.44 | 0.11 | 0.972 | Cu 28% |
| 65 | 3.65 to 3.71 | 1.45 | 0.11 | 0.972 | Cu 30% |
| 66 | 3.68 to 3.77 | 1.44 | 0.11 | 0.971 | Cu 29% |
| 67 | 3.72 to 3.79 | 1.42 | 0.12 | 0.970 | Cu 30% |
| 68 | 3.76 to 3.83 | 1.47 | 0.12 | 0.970 | Cu 30% |
| 69 | 3.80 to 3.87 | 1.44 | 0.12 | 0.969 | Cu 31% |
| 70 | 3.84 to 3.91 | 1.43 | 0.11 | 0.969 | Cu 34% |
| 71 | 3.87 to 3.94 | 1.44 | 0.11 | 0.968 | Cu 32% |
| 72 | 3.91 to 3.98 | 1.42 | 0.11 | 0.967 | Cu 32% |
| 73 | 3.94 to 4.03 | 1.47 | 0.13 | 0.967 | Cu 29% |
| 74 | 3.98 to 4.06 | 1.48 | 0.14 | 0.966 | Cu 31% |
| 75 | 4.02 to 4.11 | 1.47 | 0.13 | 0.965 | Cu 31% |
| 76 | 4.06 to 4.16 | 1.46 | 0.13 | 0.965 | Cu 33% |
| 77 | 4.10 to 4.19 | 1.39 | 0.11 | 0.964 | Cu 37% |
| 78 | 4.13 to 4.24 | 1.35 | 0.11 | 0.964 | Cu 39% |
| 79 | 4.18 to 4.28 | 1.42 | 0.14 | 0.963 | Cu 35% |
| 80 | 4.21 to 4.33 | 1.46 | 0.12 | 0.962 | Cu 30% |
| 81 | 4.26 to 4.35 | 1.47 | 0.13 | 0.961 | Cu 29% |
| 82 | 4.31 to 4.40 | 1.51 | 0.13 | 0.961 | Cu 28% |
| 83 | 4.35 to 4.43 | 1.49 | 0.14 | 0.960 | Cu 31% |
| 84 | 4.38 to 4.46 | 1.47 | 0.14 | 0.959 | Cu 32% |
| 85 | 4.44 to 4.51 | 1.51 | 0.15 | 0.958 | Na 28% |
| 86 | 4.47 to 4.56 | 1.54 | 0.13 | 0.958 | Na 31% |
| 87 | 4.52 to 4.62 | 1.54 | 0.17 | 0.957 | Na 31% |
| 88 | 4.56 to 4.65 | 1.56 | 0.19 | 0.956 | Na 33% |
| 89 | 4.61 to 4.70 | 1.55 | 0.14 | 0.955 | Na 31% |
| 90 | 4.64 to 4.72 | 1.50 | 0.14 | 0.955 | Na 30% |
| 91 | 4.69 to 4.76 | 1.46 | 0.16 | 0.954 | Cu 29% |
| 92 | 4.72 to 4.81 | 1.47 | 0.14 | 0.953 | Cu 29% |
| 93 | 4.76 to 4.85 | 1.45 | 0.14 | 0.952 | Cu 28% |
| 94 | 4.80 to 4.89 | 1.50 | 0.12 | 0.951 | Na 33% |
| 95 | 4.86 to 4.93 | 1.51 | 0.12 | 0.951 | Na 30% |
| 96 | 4.89 to 4.98 | 1.55 | 0.14 | 0.950 | Na 30% |
| 97 | 4.95 to 5.01 | 1.54 | 0.13 | 0.949 | Na 28% |
| 98 | 4.98 to 5.07 | 1.55 | 0.14 | 0.948 | Na 27% |
| 99 | 5.03 to 5.13 | 1.50 | 0.17 | 0.947 | Cu 26% |
| 100 | 5.08 to 5.16 | 1.48 | 0.14 | 0.946 | Cu 25% |
| 101 | 5.12 to 5.21 | 1.48 | 0.15 | 0.945 | Cu 28% |
| 102 | 5.18 to 5.27 | 1.48 | 0.14 | 0.944 | Cu 29% |
| 103 | 5.22 to 5.30 | 1.48 | 0.15 | 0.943 | Cu 29% |
| 104 | 5.27 to 5.34 | 1.50 | 0.14 | 0.942 | Cu 29% |
| 105 | 5.30 to 5.38 | 1.50 | 0.16 | 0.941 | Cu 26% |
| 106 | 5.34 to 5.43 | 1.40 | 0.11 | 0.940 | Cu 33% |
| 107 | 5.39 to 5.47 | 1.38 | 0.14 | 0.939 | Cu 35% |
| 108 | 5.44 to 5.55 | 1.37 | 0.16 | 0.938 | Cu 35% |
| 109 | 5.50 to 5.60 | 1.44 | 0.17 | 0.937 | Cu 26% |
| 110 | 5.56 to 5.69 | 1.44 | 0.12 | 0.935 | Cu 23% |
| 111 | 5.61 to 5.73 | 1.33 | 0.11 | 0.934 | Cu 32% |
| 112 | 5.65 to 5.80 | 1.37 | 0.11 | 0.933 | Cu 28% |
| 113 | 5.71 to 5.84 | 1.34 | 0.10 | 0.932 | Cu 26% |
| 114 | 5.76 to 5.90 | 1.40 | 0.11 | 0.930 | Cu 27% |
| 115 | 5.83 to 5.94 | 1.38 | 0.09 | 0.929 | Cu 33% |
| 116 | 5.90 to 5.98 | 1.34 | 0.09 | 0.928 | Cu 30% |
| 117 | 5.94 to 6.02 | 1.43 | 0.09 | 0.927 | Cu 24% |
| 118 | 5.98 to 6.09 | 1.43 | 0.12 | 0.926 | Cu 28% |
| 119 | 6.05 to 6.16 | 1.43 | 0.10 | 0.924 | Cu 24% |
| 120 | 6.07 to 6.21 | 1.45 | 0.10 | 0.923 | Cu 25% |
| 121 | 6.18 to 6.29 | 1.46 | 0.12 | 0.921 | Cu 30% |
| 122 | 6.22 to 6.37 | 1.47 | 0.10 | 0.920 | Cu 31% |
| 123 | 6.29 to 6.43 | 1.55 | 0.15 | 0.918 | C 27% |
| 124 | 6.34 to 6.51 | 1.53 | 0.09 | 0.917 | Cu 27% |
| 125 | 6.42 to 6.55 | 1.48 | 0.10 | 0.915 | Cu 42% |
| 126 | 6.51 to 6.63 | 1.47 | 0.08 | 0.913 | C 37% |
| 127 | 6.56 to 6.70 | 1.44 | 0.08 | 0.911 | C 30% |
| 128 | 6.62 to 6.77 | 1.47 | 0.10 | 0.909 | C 33% |
| 129 | 6.68 to 6.84 | 1.46 | 0.09 | 0.908 | C 37% |
| 130 | 6.77 to 6.87 | 1.49 | 0.06 | 0.906 | Cu 39% |
| 131 | 6.87 to 7.04 | 1.39 | 0.12 | 0.904 | C 50% |
| 132 | 6.92 to 7.07 | 1.45 | 0.14 | 0.902 | C 32% |
| 133 | 6.97 to 7.11 | 1.38 | 0.11 | 0.901 | C 40% |
| 134 | 7.07 to 7.17 | 1.44 | 0.13 | 0.899 | Cu 35% |
| 135 | 7.13 to 7.21 | 1.49 | 0.09 | 0.897 | C 34% |
| 136 | 7.23 to 7.33 | 1.45 | 0.15 | 0.894 | Cu 49% |
| 137 | 7.31 to 7.54 | 1.45 | 0.08 | 0.892 | C 53% |
| 138 | 7.41 to 7.61 | 1.21 | 0.12 | 0.888 | C 73% |
| 139 | 7.64 to 7.77 | 1.32 | 0.09 | 0.883 | C 51% |
| 140 | 7.69 to 7.83 | 1.30 | 0.09 | 0.881 | Cu 41% |
| 141 | 7.79 to 7.95 | 1.37 | 0.10 | 0.877 | C 78% |
| 142 | 7.94 to 8.12 | 1.47 | 0.06 | 0.873 | Cu 42% |
| 143 | 7.99 to 8.15 | 1.38 | 0.15 | 0.872 | C 57% |
| 144 | 8.15 to 8.26 | 1.30 | 0.11 | 0.868 | C 80% |
| 145 | 8.26 to 8.48 | 1.30 | 0.11 | 0.864 | C 80% |
| 146 | 8.36 to 8.53 | 1.46 | 0.07 | 0.860 | C 75% |
| 147 | 8.59 to 8.74 | 1.32 | 0.07 | 0.854 | C 76% |
| 148 | 8.72 to 8.81 | 1.34 | 0.05 | 0.851 | C 76% |
| 149 | 8.80 to 8.87 | 1.29 | 0.08 | 0.849 | C 64% |
| 150 | 8.87 to 8.98 | 1.26 | 0.11 | 0.846 | C 71% |
| 151 | 9.14 to 9.28 | 1.13 | 0.04 | 0.837 | C 77% |
| 152 | 9.39 to 9.43 | 1.39 | 0.04 | 0.831 | C 70% |
| 153 | 9.51 to 9.86 | 1.33 | 0.10 | 0.821 | C 55% |
| 154 | 9.78 to 10.07 | 1.42 | 0.07 | 0.814 | Li 67% |
| 155 | 10.04 to 10.24 | 1.46 | 0.14 | 0.807 | Li 60% |
| 156 | 10.22 to 10.39 | 1.59 | 0.06 | 0.802 | Li 76% |
| 157 | 10.33 to 10.58 | 1.36 | 0.10 | 0.796 | Li 67% |
| 158 | 10.60 to 10.74 | 1.31 | 0.12 | 0.789 | Li 71% |
| 159 | 10.72 to 11.04 | 1.42 | 0.11 | 0.782 | Li 80% |
| 160 | 10.85 to 11.12 | 1.46 | 0.11 | 0.777 | Li 80% |
| 161 | 11.14 to 11.41 | 1.51 | 0.14 | 0.768 | Li 83% |
| 162 | 11.39 to 11.62 | 1.45 | 0.09 | 0.759 | Li 83% |
| 163 | 11.58 to 11.82 | 1.33 | 0.08 | 0.752 | Li 82% |
| 164 | 11.82 to 12.04 | 1.32 | 0.05 | 0.744 | Li 79% |
| 165 | 12.07 to 12.19 | 1.35 | 0.12 | 0.738 | Li 84% |
| 166 | 12.27 to 12.48 | 1.40 | 0.08 | 0.729 | Li 86% |
| 167 | 12.47 to 12.67 | 1.38 | 0.12 | 0.722 | Li 84% |
| 168 | 12.70 to 12.78 | 1.49 | 0.07 | 0.716 | Li 82% |
| 169 | 12.82 to 13.04 | 1.45 | 0.06 | 0.708 | Li 84% |
| 170 | 13.22 to 13.41 | 1.42 | 0.12 | 0.695 | Li 82% |
| 171 | 13.42 to 13.70 | 1.33 | 0.09 | 0.686 | Li 83% |
| 172 | 13.81 to 14.00 | 1.13 | 0.03 | 0.673 | Li 83% |
| 173 | 14.51 to 14.61 | 1.46 | 0.01 | 0.649 | Li 80% |
| 174 | 14.73 to 14.88 | 1.46 | 0.03 | 0.640 | Li 82% |
| 175 | 55.74 to 55.74 | 0.11 | 0.00 | 0.011 | C 100% |
| 176 | 56.06 to 56.06 | 0.14 | 0.00 | 0.010 | C 100% |
| 177 | 56.34 to 56.34 | 0.12 | 0.00 | 0.010 | C 100% |
| 178 | 56.47 to 56.47 | 0.14 | 0.00 | 0.010 | C 100% |
| 179 | 56.60 to 56.61 | 0.14 | 0.00 | 0.010 | C 100% |
| 180 | 56.65 to 56.65 | 0.13 | 0.00 | 0.010 | C 100% |

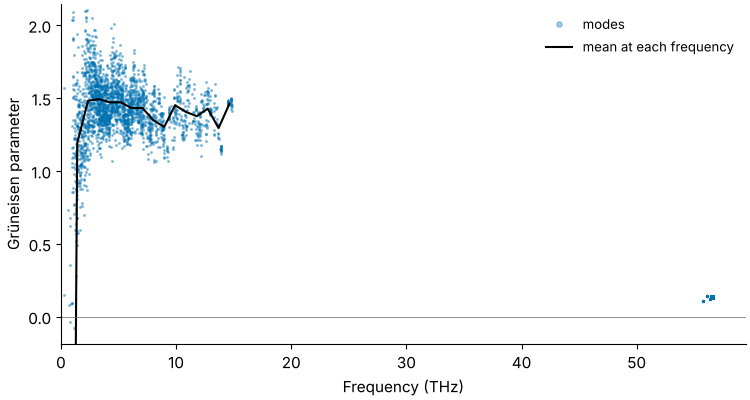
The volume Grüneisen parameters of 2,500 modes of S7 picked at random from the mesh, of which 26 lie outside the plot. A positive one softens as the crystal swells. Modes with a negative one hold 1.0% of the heat capacity at 300 K.

#### Expansion to first order

Warming at a fixed cell builds up a thermal pressure, positive in compression, whose slope with temperature is Σ c·γᵢ/V over the modes, where c is a mode's heat capacity. Letting the cell yield turns that into α = S·Σ c·γ/V. At 300 K, Cv = 2.6860 k per atom and V = 16.931 Å³ per atom, so Cv/V = 2.1903 MPa/K.

| Direction | γ, weighted by heat capacity | Thermal pressure's slope (MPa/K) | α (10⁻⁶/K) |
| --- | --- | --- | --- |
| xx | 1.369 | 2.998 | 22.70 |
| yy | 1.080 | 2.365 | 8.74 |
| zz | 1.253 | 2.744 | 30.58 |
| yz | −0.139 | −0.305 | −16.45 |
| xz | −0.201 | −0.441 | −22.56 |
| xy | 0.098 | 0.216 | 15.69 |

The first three add up to a volume coefficient of 62.0×10⁻⁶/K, and the shears are engineering strains. The tensor's principal values are 4.7, 14.9, 42.4×10⁻⁶/K. Zero-point motion alone swells the static cell by 1.01% in volume. The heat capacity at constant pressure adds T·V·α·C·α, which is 0.0703 k per atom at 300 K.

| T (K) | γ = αBV/Cv | α along a (10⁻⁶/K) | along b | along c | α volume | Volume over the static one (%) | Cp (J/(K mol of atoms)) |
| --- | --- | --- | --- | --- | --- | --- | --- |
| 30 | 0.281 | 4.47 | −10.91 | 10.80 | 2.25 | 1.000 | 3.580 |
| 40 | 0.692 | 7.03 | −8.96 | 12.69 | 8.84 | 1.005 | 5.694 |
| 50 | 0.884 | 9.26 | −7.03 | 14.86 | 15.31 | 1.017 | 7.734 |
| 75 | 1.076 | 13.48 | −3.01 | 19.91 | 28.86 | 1.073 | 11.987 |
| 100 | 1.147 | 16.30 | −0.20 | 23.77 | 38.51 | 1.158 | 15.043 |
| 125 | 1.181 | 18.22 | 1.71 | 26.60 | 45.31 | 1.263 | 17.226 |
| 150 | 1.201 | 19.56 | 3.04 | 28.69 | 50.17 | 1.383 | 18.811 |
| 200 | 1.221 | 21.21 | 4.67 | 31.42 | 56.34 | 1.651 | 20.874 |
| 250 | 1.231 | 22.14 | 5.57 | 33.01 | 59.86 | 1.942 | 22.109 |
| 300 | 1.237 | 22.70 | 6.10 | 34.00 | 62.01 | 2.247 | 22.917 |
| 350 | 1.240 | 23.06 | 6.45 | 34.65 | 63.41 | 2.561 | 23.492 |
| 400 | 1.241 | 23.31 | 6.68 | 35.09 | 64.36 | 2.881 | 23.934 |
| 450 | 1.241 | 23.48 | 6.84 | 35.41 | 65.04 | 3.204 | 24.296 |
| 500 | 1.240 | 23.61 | 6.96 | 35.64 | 65.54 | 3.531 | 24.607 |
| 600 | 1.238 | 23.79 | 7.12 | 35.96 | 66.21 | 4.190 | 25.131 |
| 700 | 1.235 | 23.90 | 7.22 | 36.16 | 66.64 | 4.854 | 25.575 |

Under 30 K the mesh is too coarse for the few modes that count. By 800 K the strain from warming has passed 1.7% in the mean or 3% in one direction, and a theory of first order gives no value.

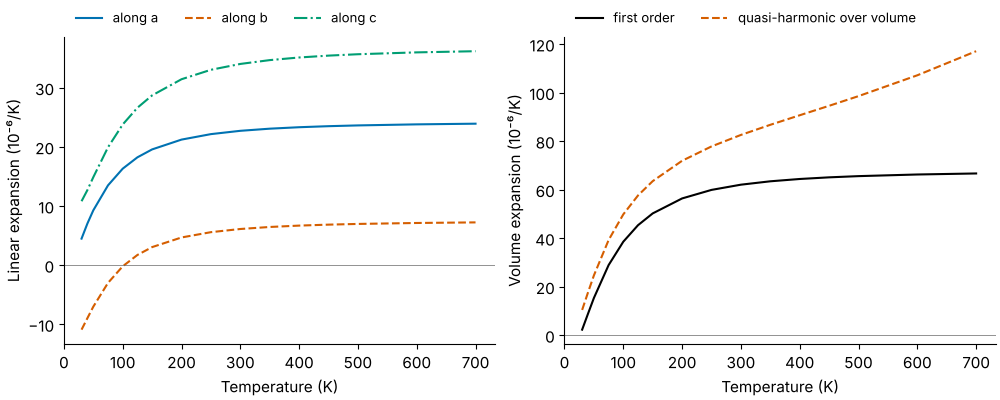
The coefficients of thermal expansion of S7, along the conventional cell's axes to first order (left) and of its volume (right). The first-order curves end before the strain from warming passes 1.7% in the mean or 3% in one direction. The quasi-harmonic curve ends where its least free energy leaves the volumes in the fit, or at 1,000 K.

#### The quasi-harmonic approximation over volume

At each of these volumes the cell's shape and the atoms were relaxed in the static potential, and the phonons were calculated again. Energies are in meV per atom, the static one being measured from the static minimum.

| Change (%) | Volume (Å³/atom) | Static energy | Static pressure (GPa) | Lowest mode (THz) | Mean (THz) | Phonons' free energy at 0 K | 300 K | 600 K | 900 K | In the fit |
| --- | --- | --- | --- | --- | --- | --- | --- | --- | --- | --- |
| −3.5 | 16.339 | 3.00 | 1.671 | 0.20 | 7.302 | 45.30 | −7.87 | −136.46 | −303.45 | yes |
| −2.0 | 16.593 | 0.96 | 0.919 | 0.20 | 7.182 | 44.56 | −9.61 | −139.69 | −308.23 | yes |
| −1.0 | 16.762 | 0.23 | 0.448 | 0.12 | 7.106 | 44.08 | −10.83 | −141.99 | −311.63 | yes |
| 0.0 | 16.931 | 0.00 | 0.000 | 0.21 | 7.030 | 43.61 | −11.87 | −143.92 | −314.49 | yes |
| 1.0 | 17.101 | 0.23 | −0.425 | 0.21 | 6.955 | 43.15 | −12.98 | −146.01 | −317.59 | yes |
| 2.0 | 17.270 | 0.89 | −0.829 | 0.21 | 6.881 | 42.69 | −14.13 | −148.18 | −320.80 | yes |
| 3.5 | 17.524 | 2.66 | −1.394 | 0.22 | 6.776 | 42.04 | −15.76 | −151.25 | −325.34 | yes |
| 5.0 | 17.778 | 5.29 | −1.913 | 0.22 | 6.671 | 41.38 | −17.59 | −154.72 | −330.50 | yes |
| 7.0 | 18.116 | 10.00 | −2.535 | 0.22 | 6.536 | 40.55 | −20.02 | −159.36 | −337.39 | yes |
| 9.5 | 18.540 | 17.60 | −3.202 | 0.34i | 6.387 | 39.62 | −22.79 | −164.57 | −345.05 | no |

Modes that are imaginary or under 0.1 THz are left out of the sums, and take their entropy with them. So the fit uses the longest run of volumes round the static one in which a real lowest mode keeps a third of its frequency, the share that is left out changes by under 0.05%, the cell relaxed, and the results lie on smooth curves.

The static energy is fitted by a third-order Birch–Murnaghan curve, which gives the calculated pressures within 0.01 GPa, and the phonons' free energy by a parabola, which misses it at 300 K by at most 0.108 meV per atom. Their sum F is least at the equilibrium volume. There B = V·∂²F/∂V², α = (∂s/∂V)/B with s the entropy, and Cp = Cv + T·V·B·α².

| T (K) | Volume (Å³/atom) | B (GPa) | α volume (10⁻⁶/K) | The same to first order | Cp (J/(K mol of atoms)) |
| --- | --- | --- | --- | --- | --- |
| 0 | 17.1035 | 42.5 | 0.0 | 0.0 | 0.000 |
| 50 | 17.1111 | 42.2 | 24.6 | 15.3 | 7.881 |
| 75 | 17.1249 | 41.9 | 39.2 | 28.9 | 12.168 |
| 100 | 17.1440 | 41.5 | 49.8 | 38.5 | 15.240 |
| 125 | 17.1671 | 41.1 | 57.6 | 45.3 | 17.434 |
| 150 | 17.1933 | 40.7 | 63.5 | 50.2 | 19.030 |
| 200 | 17.2520 | 39.8 | 71.9 | 56.3 | 21.122 |
| 250 | 17.3164 | 38.9 | 77.8 | 59.9 | 22.396 |
| 300 | 17.3862 | 37.9 | 82.5 | 62.0 | 23.260 |
| 350 | 17.4600 | 37.0 | 86.7 | 63.4 | 23.910 |
| 400 | 17.5373 | 36.0 | 90.6 | 64.4 | 24.445 |
| 450 | 17.6186 | 35.0 | 94.5 | 65.0 | 24.921 |
| 500 | 17.7040 | 33.9 | 98.5 | 65.5 | 25.369 |
| 600 | 17.8866 | 31.8 | 107.1 | 66.2 | 26.250 |
| 700 | 18.0880 | 29.7 | 117.0 | 66.6 | 27.187 |

By 800 K the least free energy has left the volumes in the fit, and no value is given.

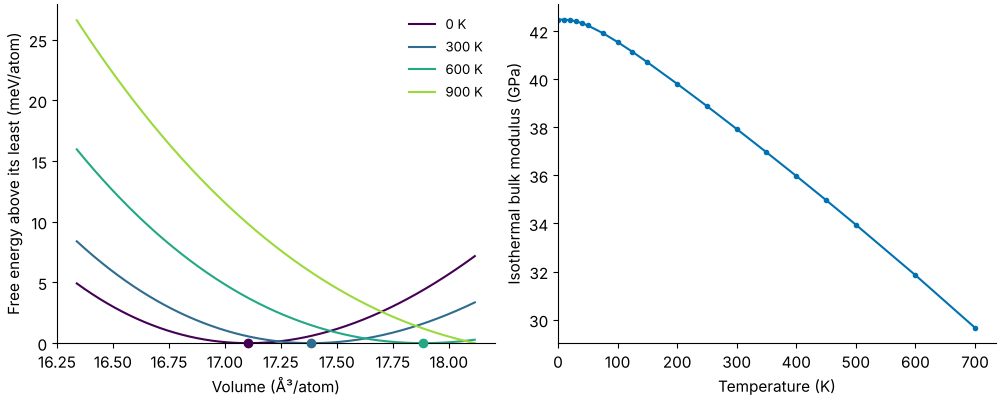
The fitted quasi-harmonic free energy of S7 against volume, each curve measured from its own lowest value, with a dot on each minimum that lies inside the range (left). The bulk modulus is the curvature at the minimum (right).

#### Error bars

The first-order calculation was repeated with a supercell of 1020 atoms, a mesh of 8×6×2 and strains of ±1.0%. Its lowest mode is 0.19 THz. At 300 K the two runs give the following.

| Run | α along a (10⁻⁶/K) | along b | along c | α volume | γ = αBV/Cv | Static B (GPa) | Cp (J/(K mol of atoms)) | Entropy (J/(K mol of atoms)) |
| --- | --- | --- | --- | --- | --- | --- | --- | --- |
| Main | 22.70 | 6.10 | 34.00 | 62.01 | 1.24 | 43.68 | 22.92 | 33.62 |
| Repeated | 22.03 | 2.88 | 42.42 | 69.36 | 1.38 | 43.67 | 23.08 | 33.62 |

The fit over volume was repeated without an outer volume.

| Fit | B (GPa) | α volume (10⁻⁶/K) |
| --- | --- | --- |
| All volumes | 37.93 | 82.52 |
| Without the smallest | 37.23 | 83.74 |
| Without the largest | 38.94 | 78.66 |

| Value | Source | Arithmetic | Change |
| --- | --- | --- | --- |
| Volume expansion, first order (10⁻⁶/K) | supercell, mesh and strain | 69.36 − 62.01 | 7.35 |
| Volume expansion, first order (10⁻⁶/K) | the two theories | 82.52 − 62.01 | 20.51 |
| Volume expansion, quasi-harmonic over volume (10⁻⁶/K) | the two theories | 62.01 − 82.52 | −20.51 |
| Volume expansion, quasi-harmonic over volume (10⁻⁶/K) | the fit's range | 78.66 − 82.52 | −3.86 |
| Grüneisen parameter, αBV/Cv | supercell, mesh and strain | 1.38 − 1.24 | 0.14 |
| Grüneisen parameter, αBV/Cv | the two theories | 20.51 × 0.0199, which is BV/Cv in 10⁶ K | 0.41 |
| Cp (J/(K mol of atoms)) | supercell, mesh and strain | 23.08 − 22.92 | 0.16 |
| Cp (J/(K mol of atoms)) | the expansion's bar | 2 × 21.79/62.01 × 0.58, which is Cp − Cv | 0.41 |
| Vibrational entropy (J/(K mol of atoms)) | supercell, mesh and strain | 33.62 − 33.62 | 0.00 |
| Static bulk modulus (GPa) | supercell, mesh and strain | 43.67 − 43.68 | −0.01 |
| Bulk modulus, quasi-harmonic over volume (GPa) | the fit's range | 38.94 − 37.93 | 1.01 |

A value's bar is the root of the sum of the squares of its changes, and at least one in the last place that is printed.

### The polymorph's values

| At 300 K | Value | Error bar | The bar covers |
| --- | --- | --- | --- |
| Volume expansion, first order (10⁻⁶/K) | 62.0 | ±21.8 | supercell, mesh and strain; the two theories |
| Volume expansion, quasi-harmonic over volume (10⁻⁶/K) | 82.5 | ±20.9 | the two theories; the fit's range |
| Grüneisen parameter, αBV/Cv | 1.24 | ±0.43 | supercell, mesh and strain; the two theories |
| Cp (J/(K mol of atoms)) | 22.92 | ±0.44 | supercell, mesh and strain; the expansion's bar |
| Vibrational entropy (J/(K mol of atoms)) | 33.62 | ±0.01 | supercell, mesh and strain |
| Static bulk modulus (GPa) | 43.7 | ±0.1 | supercell, mesh and strain |
| Bulk modulus, quasi-harmonic over volume (GPa) | 37.9 | ±1.0 | the fit's range |
| Cp (J/(g K)) | 0.485 | ±0.009 | supercell, mesh and strain; the expansion's bar |
| Debye temperature of the hot limit, from the mean square frequency (K) | 742 | not calculated | nothing |

The linear expansion of S7 at 300 K, to first order and in 10⁻⁶/K, is:

| Run | Along a | Along b | Along c | Least principal value | Middle | Greatest |
| --- | --- | --- | --- | --- | --- | --- |
| Main | 22.7 | 6.1 | 34.0 | 4.7 | 14.9 | 42.4 |
| Repeated with other settings | 22.0 | 2.9 | 42.4 | −3.0 | 25.1 | 47.3 |

As a test, six supercells were drawn from the harmonic phonons' own distribution of displacements, with zero-point motion. This is the rms force that the harmonic constants miss in them, as a share of the whole, at the first of 100, 300 and 600 K where it passes 40%. The test's supercell is smaller than the phonons', and has harmonic constants of its own. A large share need not shift an element's mean frequency much.

| T (K) | All atoms of S7 | Li | C | Na | Cu | Ga | In |
| --- | --- | --- | --- | --- | --- | --- | --- |
| 100 | 44% | 28% | 45% | 31% | 22% | 22% | 21% |

No bar covers anharmonicity beyond the quasi-harmonic level or the functional's error. Over all directions, the two runs' linear expansions of S7 differ by up to 20.3 × 10⁻⁶/K, or 54% of the range of the main run's principal values, so the anisotropy isn't resolved. In S7 44% of the rms force at 100 K isn't harmonic, so its values at that temperature and above are rough. No separate long-range electric term is added to the phonons, so the splitting of longitudinal from transverse optical modes is missing at Γ and rough near it. Values above room temperature assume that the phase survives. The electrons' heat capacity is left out.

The route over volume fits a parabola to the phonons' free energy and entropy. On the same volumes, other polynomials give:

| T (K) | Fit | Volume expansion (10⁻⁶/K) | Bulk modulus (GPa) |
| --- | --- | --- | --- |
| 600 | Parabola, as above | 107.1 | 31.8 |
| 600 | Cubic | 157.1 | 22.9 |
| 600 | Quartic | 134.8 | 26.5 |

So these quasi-harmonic values hang on the fit's order, which no bar covers. The higher orders also follow the noise more, so they don't replace the parabola's.

## Inelastic neutron scattering of polymorph S7

The phonons here are calculated in the learned interatomic potential that was used for the structure search.

A neutron that creates a phonon loses that phonon's energy, so the scattering at each momentum transfer Q maps the spectrum. For one mode of angular frequency ω and eigenvector e, the strength is |Σ b·exp(−Q·U·Q/2)·(Q·e)/√m|²·(n + 1)·ħ/(2ω). Σ runs over the primitive cell's N atoms, b is the natural element's coherent scattering length in pymatgen's table, U the atom's mean square displacement, m its mass and n the mode's occupation. The dynamical matrix is taken at Q with the atoms' positions in its phases, so e already holds the phase factor through which the atoms interfere. S(Q, E) is the sum of the strengths in an energy bin, averaged over the directions of Q, and divided by N and by the bin's width. Modes under 0.1 THz are left out.

### Polymorph S7

The phonons are the learned potential's, from a supercell of 2520 atoms. In each of 40 shells of Q, 0.25 1/Å thick, 100 vectors were drawn at random. The table gives S(Q, E) in thousandths of fm² per meV and atom, averaged over ranges of Q in 1/Å. Empty rows are skipped. Below the optical modes the scattering comes from few of the vectors, and is the least sure. Warming fills the low modes, but its thermal factor also weakens every one-phonon line, so the warm spectrum can lie under the cold one at high energies.

| Energy (meV) | 20 K, Q 0 to 2 | 20 K, Q 2 to 4 | 20 K, Q 4 to 6 | 20 K, Q 6 to 8 | 20 K, Q 8 to 10 | 300 K, Q 2 to 10 |
| --- | --- | --- | --- | --- | --- | --- |
| 0.0 to 2.6 | 2.0 | 38.5 | 106.5 | 180.4 | 223.4 | 405.4 |
| 2.6 to 5.2 | 2.5 | 37.4 | 92.7 | 158.2 | 226.3 | 289.7 |
| 5.2 to 7.8 | 3.5 | 43.6 | 112.7 | 190.9 | 268.9 | 268.5 |
| 7.8 to 10.4 | 4.0 | 42.3 | 109.8 | 184.7 | 257.5 | 206.4 |
| 10.4 to 13.0 | 4.6 | 41.1 | 109.8 | 180.2 | 248.0 | 168.8 |
| 13.0 to 15.6 | 4.5 | 38.7 | 101.1 | 168.2 | 234.9 | 140.0 |
| 15.6 to 18.1 | 4.3 | 33.9 | 88.1 | 146.0 | 203.5 | 112.0 |
| 18.1 to 20.7 | 4.8 | 29.9 | 80.5 | 135.5 | 183.1 | 92.5 |
| 20.7 to 23.3 | 4.7 | 23.8 | 68.2 | 117.5 | 161.6 | 75.6 |
| 23.3 to 25.9 | 4.6 | 20.3 | 58.1 | 100.9 | 140.6 | 61.7 |
| 25.9 to 28.5 | 4.1 | 17.6 | 51.8 | 87.2 | 117.5 | 51.5 |
| 28.5 to 31.1 | 3.7 | 15.9 | 47.4 | 82.0 | 106.6 | 45.0 |
| 31.1 to 33.7 | 2.9 | 12.5 | 36.0 | 61.2 | 83.7 | 33.2 |
| 33.7 to 36.3 | 2.9 | 14.9 | 39.5 | 65.9 | 85.8 | 34.2 |
| 36.3 to 38.9 | 1.5 | 9.6 | 26.4 | 42.7 | 56.1 | 22.8 |
| 38.9 to 41.5 | 0.8 | 4.8 | 12.3 | 20.3 | 27.2 | 10.4 |
| 41.5 to 44.1 | 0.6 | 4.9 | 12.2 | 20.3 | 26.9 | 10.0 |
| 44.1 to 46.7 | 0.4 | 2.7 | 7.3 | 11.6 | 15.2 | 5.6 |
| 46.7 to 49.3 | 0.3 | 2.2 | 5.0 | 9.0 | 11.0 | 4.1 |
| 49.3 to 51.8 | 0.3 | 2.2 | 5.5 | 9.3 | 12.2 | 4.3 |
| 51.8 to 54.4 | 0.2 | 2.1 | 4.6 | 8.1 | 10.4 | 3.7 |
| 54.4 to 57.0 | 0.2 | 1.6 | 3.5 | 5.9 | 7.3 | 2.7 |
| 57.0 to 59.6 | 0.1 | 0.8 | 1.7 | 2.9 | 3.6 | 1.3 |
| 59.6 to 62.2 | 0.2 | 1.3 | 3.3 | 6.0 | 7.4 | 2.7 |
| 228.1 to 230.7 | 0.1 | 0.9 | 1.3 | 2.5 | 4.3 | 1.0 |
| 230.7 to 233.3 | 0.2 | 1.8 | 2.6 | 5.0 | 9.0 | 2.5 |
| 233.3 to 235.9 | 0.2 | 3.1 | 3.8 | 7.7 | 12.6 | 3.6 |

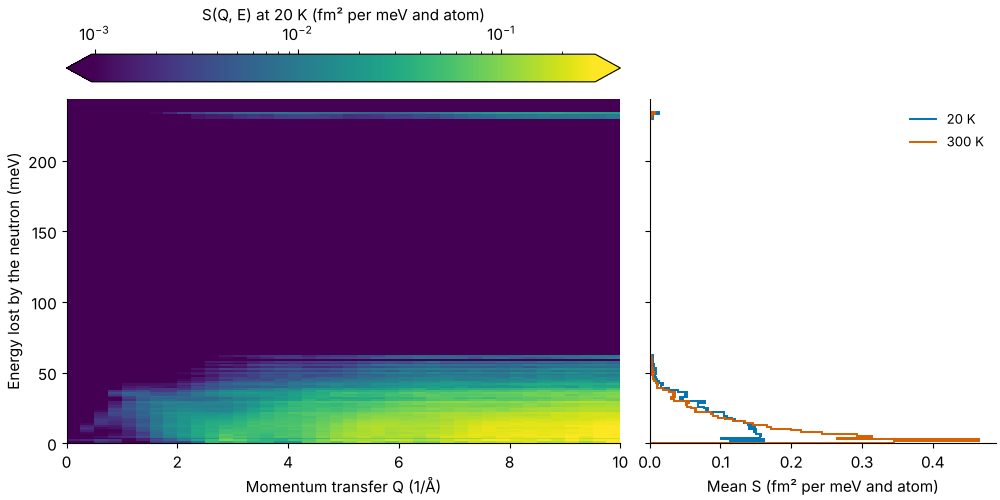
The coherent one-phonon scattering by a powder of S7 at 20 K (left, on a logarithmic scale), and its mean over Q from 2 to 10 1/Å at two temperatures (right). The speckle comes from sampling 100 vectors in each shell of Q.

These are the peaks of the mean spectrum at 20 K. A peak is a bin, 1.30 meV wide, that stands over three combined standard errors above the dip between it and any higher one. The search starts after the first bin that lies wholly above 0.1 THz, and at most the ten highest are listed. The spectrum is highest at 1.9 meV, with S = 0.1611 ±0.0070, but that bin doesn't pass this test, so the table omits it.

| Energy (meV) | THz | S (fm² per meV and atom) | Standard error of S over ten batches of directions |
| --- | --- | --- | --- |
| 5.8 | 1.41 | 0.1576 | ±0.0018 |
| 12.3 | 2.98 | 0.1491 | ±0.0008 |
| 29.2 | 7.05 | 0.0782 | ±0.0011 |
| 33.0 | 7.99 | 0.0533 | ±0.0003 |
| 35.6 | 8.62 | 0.0530 | ±0.0007 |
| 42.1 | 10.19 | 0.0188 | ±0.0003 |
| 49.9 | 12.07 | 0.0090 | ±0.0001 |
| 52.5 | 12.69 | 0.0084 | ±0.0001 |
| 55.1 | 13.32 | 0.0061 | ±0.0002 |
| 233.9 | 56.57 | 0.0136 | ±0.0002 |

### Limits

As a test, six supercells were drawn from the harmonic phonons' own distribution of displacements, with zero-point motion. This is the rms force that the harmonic constants miss in them, as a share of the whole, at the first of 100, 300 and 600 K where it passes 40%. The test's supercell is smaller than the phonons', and has harmonic constants of its own. A large share need not shift an element's mean frequency much.

| T (K) | All atoms of S7 | Li | C | Na | Cu | Ga | In |
| --- | --- | --- | --- | --- | --- | --- | --- |
| 100 | 44% | 28% | 45% | 31% | 22% | 22% | 21% |

The bars cover the sampling alone. Incoherent scattering, absorption, scattering by several phonons and the modes' widths are left out, as is which Q and E an instrument can reach. In S7 44% of the rms force at 100 K isn't harmonic, so its values at that temperature and above are rough. No separate long-range electric term is added to the phonons, so the splitting of longitudinal from transverse optical modes is missing at Γ and rough near it. Neutrons are strongly absorbed by natural In, and that absorption is left out.

## Powder patterns and thermal motion of polymorph S7

DFT here is VASP in r²SCAN+rVV10.

The phonons here are calculated in the learned interatomic potential that was used for the structure search.

A powder pattern is how a laboratory would recognise the phase. The lines' places follow from the cell by Bragg's law, λ = 2d sin θ, and their strengths from the structure factor F = Σ f·exp(−2π² g·U·g)·exp(2πi g·r), summed over the atoms. Here g is the reciprocal vector of length 1/d, r an atom's place, U its tensor of mean square displacements, and f its scattering strength. For X-rays f starts at the atomic number and falls with sin θ/λ, and for neutrons it's a fixed length, which doesn't grow with the atomic number. Both come from standard tables for neutral, natural atoms. The wavelength is set to λ = 1.5406 Å (copper Kα₁) throughout.

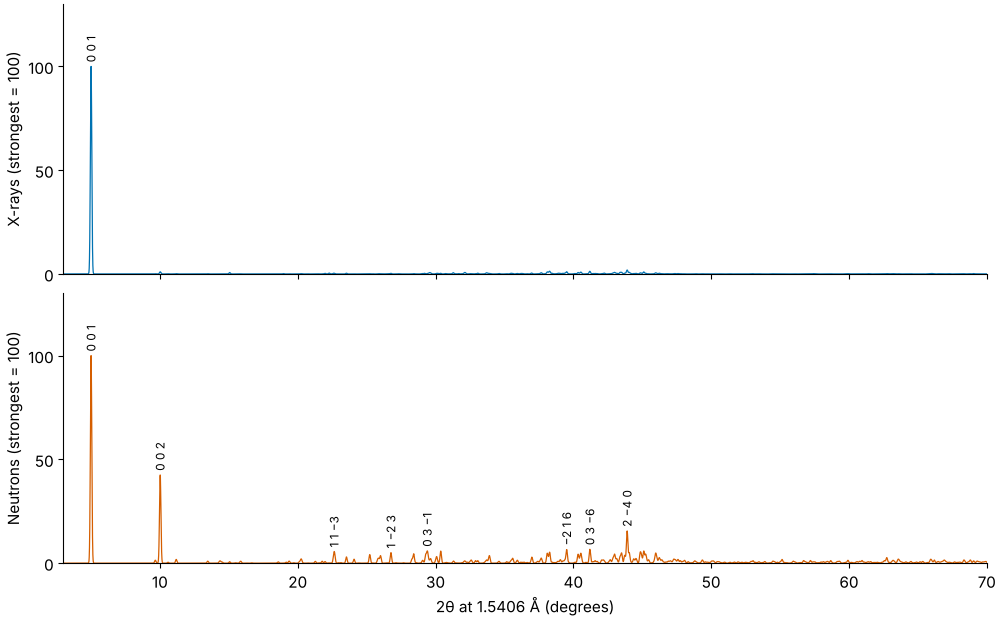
The calculated powder pattern of S7, for X-rays (top) and neutrons (bottom). Lines are given a full width of 0.12°, and some strong peaks are labelled, in the conventional cell of S7, by the reflection that adds the most at their top.

### Polymorph S7

DFT's static cell, in P1, has a = 6.326, b = 9.341 and c = 17.601 Å, with α = 92.0°, β = 96.7° and γ = 102.2°. The thermal strain comes from the learned potential's phonons in twelve strained cells. To first order it is the elastic compliance times Σ E·γ/V, where E is a mode's energy with its zero-point part, γ its Grüneisen tensor and V the volume. At 300 K that gives 0.79%, 0.27% and 1.20% along a, b and c. The cell then has a = 6.376, b = 9.366 and c = 17.812 Å, with α = 92.2°, β = 97.1° and γ = 102.0°, which is 2.3% larger in volume. The fractional coordinates are left as DFT's.

#### Thermal motion

An atom of mass m has U = Σ E·e·e*/(m·ω²), averaged over the mesh's wave vectors and summed over the branches, where E is a mode's energy with its zero-point part and e the atom's part of its eigenvector. These come from the learned potential's harmonic phonons, on a mesh of 10×8×4. A finite mesh misses a little of the longest waves' motion. At 300 K the distinct sites have the following, in Å², with B = 8π²U for the mean.

| Element and Wyckoff letter | x | y | z | Least U | Middle | Greatest | Mean U | B |
| --- | --- | --- | --- | --- | --- | --- | --- | --- |
| Li a | 0.6474 | 0.3364 | 0.3937 | 0.0157 | 0.0187 | 0.0287 | 0.0211 | 1.66 |
| Li a | 0.1349 | 0.9910 | 0.1836 | 0.0145 | 0.0324 | 0.0443 | 0.0304 | 2.40 |
| Li a | 0.6159 | 0.8489 | 0.1733 | 0.0154 | 0.0360 | 0.0687 | 0.0400 | 3.16 |
| Li a | 0.4509 | 0.0057 | 0.3887 | 0.0181 | 0.0194 | 0.0261 | 0.0212 | 1.68 |
| Li a | 0.1680 | 0.3714 | 0.3983 | 0.0176 | 0.0206 | 0.0315 | 0.0232 | 1.83 |
| Li a | 0.2808 | 0.6951 | 0.4007 | 0.0173 | 0.0184 | 0.0329 | 0.0229 | 1.81 |
| Li a | 0.8091 | 0.6258 | 0.2300 | 0.0179 | 0.0206 | 0.0368 | 0.0251 | 1.98 |
| Li a | 0.7806 | 0.6475 | 0.3851 | 0.0174 | 0.0208 | 0.0283 | 0.0222 | 1.75 |
| Li a | 0.3090 | 0.6587 | 0.2537 | 0.0149 | 0.0178 | 0.0514 | 0.0280 | 2.21 |
| C a | 0.3879 | 0.5386 | 0.4789 | 0.0139 | 0.0204 | 0.0496 | 0.0280 | 2.21 |
| C a | 0.5658 | 0.5194 | 0.4608 | 0.0140 | 0.0248 | 0.0491 | 0.0293 | 2.31 |
| C a | 0.2645 | 0.1155 | 0.2861 | 0.0122 | 0.0189 | 0.0214 | 0.0175 | 1.38 |
| C a | 0.3193 | 0.2073 | 0.3422 | 0.0121 | 0.0218 | 0.0238 | 0.0193 | 1.52 |
| C a | 0.7459 | 0.1428 | 0.4598 | 0.0178 | 0.0243 | 0.0286 | 0.0236 | 1.86 |
| C a | 0.9215 | 0.2368 | 0.4636 | 0.0178 | 0.0210 | 0.0294 | 0.0227 | 1.79 |
| C a | 0.6570 | 0.7774 | 0.2877 | 0.0136 | 0.0152 | 0.0201 | 0.0163 | 1.29 |
| C a | 0.5561 | 0.8121 | 0.3400 | 0.0139 | 0.0173 | 0.0265 | 0.0192 | 1.52 |
| C a | 0.2128 | 0.9007 | 0.4634 | 0.0155 | 0.0183 | 0.0304 | 0.0214 | 1.69 |
| C a | 0.0459 | 0.7996 | 0.4592 | 0.0161 | 0.0196 | 0.0236 | 0.0198 | 1.56 |
| C a | 0.0495 | 0.5393 | 0.3123 | 0.0120 | 0.0150 | 0.0216 | 0.0162 | 1.28 |
| C a | 0.8730 | 0.4500 | 0.3163 | 0.0119 | 0.0180 | 0.0207 | 0.0169 | 1.33 |
| Na a | 0.4761 | 0.5238 | 0.6193 | 0.0204 | 0.0275 | 0.0428 | 0.0302 | 2.39 |
| Na a | 0.6743 | 0.8508 | 0.4973 | 0.0251 | 0.0346 | 0.0643 | 0.0413 | 3.26 |
| Na a | 0.1002 | 0.3256 | 0.2223 | 0.0169 | 0.0228 | 0.0335 | 0.0244 | 1.93 |
| Na a | 0.5776 | 0.2561 | 0.2239 | 0.0155 | 0.0278 | 0.0373 | 0.0268 | 2.12 |
| Na a | 0.9860 | 0.5291 | 0.5085 | 0.0194 | 0.0202 | 0.0311 | 0.0236 | 1.86 |
| Na a | 0.8777 | 0.2043 | 0.6131 | 0.0264 | 0.0429 | 0.0592 | 0.0428 | 3.38 |
| Na a | 0.3414 | 0.1870 | 0.5001 | 0.0175 | 0.0319 | 0.0467 | 0.0320 | 2.53 |
| Na a | 0.9459 | 0.0058 | 0.3626 | 0.0163 | 0.0257 | 0.0273 | 0.0231 | 1.83 |
| Na a | 0.2468 | 0.8809 | 0.6100 | 0.0215 | 0.0314 | 0.0371 | 0.0300 | 2.37 |
| Cu a | 0.9965 | 0.7730 | 0.8097 | 0.0114 | 0.0130 | 0.0608 | 0.0284 | 2.24 |
| Cu a | 0.0660 | 0.4919 | 0.9953 | 0.0092 | 0.0119 | 0.0187 | 0.0132 | 1.04 |
| Cu a | 0.0338 | 0.7400 | 0.9488 | 0.0086 | 0.0126 | 0.0177 | 0.0130 | 1.03 |
| Cu a | 0.7008 | 0.5761 | 0.8525 | 0.0098 | 0.0186 | 0.3140 | 0.1141 | 9.01 |
| Cu a | 0.0409 | 0.2587 | 0.8750 | 0.0087 | 0.0108 | 0.0299 | 0.0165 | 1.30 |
| Cu a | 0.3867 | 0.1694 | 0.9181 | 0.0079 | 0.0094 | 0.0444 | 0.0206 | 1.62 |
| Cu a | 0.3848 | 0.4270 | 0.9420 | 0.0080 | 0.0157 | 0.0256 | 0.0164 | 1.30 |
| Cu a | 0.3545 | 0.9043 | 0.8891 | 0.0078 | 0.0134 | 0.0194 | 0.0135 | 1.07 |
| Cu a | 0.6990 | 0.8262 | 0.8902 | 0.0091 | 0.0242 | 0.0590 | 0.0308 | 2.43 |
| Cu a | 0.7282 | 0.0914 | 0.9604 | 0.0097 | 0.0167 | 0.0177 | 0.0147 | 1.16 |
| Cu a | 0.0821 | 0.5295 | 0.8528 | 0.0097 | 0.0149 | 0.0331 | 0.0192 | 1.52 |
| Cu a | 0.7292 | 0.5884 | 0.0055 | 0.0082 | 0.0116 | 0.0887 | 0.0362 | 2.86 |
| Ga a | 0.7689 | 0.3679 | 0.7650 | 0.0131 | 0.0191 | 0.1048 | 0.0456 | 3.60 |
| Ga a | 0.7054 | 0.3299 | 0.0561 | 0.0136 | 0.0263 | 0.0702 | 0.0367 | 2.90 |
| Ga a | 0.7326 | 0.3526 | 0.9134 | 0.0099 | 0.0118 | 0.0530 | 0.0249 | 1.97 |
| Ga a | 0.0359 | 0.0009 | 0.9150 | 0.0079 | 0.0082 | 0.0200 | 0.0120 | 0.95 |
| Ga a | 0.3465 | 0.3850 | 0.7997 | 0.0131 | 0.0145 | 0.0257 | 0.0178 | 1.40 |
| Ga a | 0.4203 | 0.2225 | 0.6802 | 0.0116 | 0.0176 | 0.0354 | 0.0215 | 1.70 |
| Ga a | 0.7941 | 0.8631 | 0.0329 | 0.0099 | 0.0199 | 0.0395 | 0.0231 | 1.82 |
| Ga a | 0.7994 | 0.0986 | 0.1163 | 0.0143 | 0.0172 | 0.0219 | 0.0178 | 1.40 |
| Ga a | 0.3995 | 0.6860 | 0.9615 | 0.0078 | 0.0122 | 0.0312 | 0.0171 | 1.35 |
| In a | 0.4005 | 0.7056 | 0.7757 | 0.0139 | 0.0170 | 0.0641 | 0.0317 | 2.50 |
| In a | 0.1493 | 0.2325 | 0.0383 | 0.0106 | 0.0140 | 0.0189 | 0.0145 | 1.15 |
| In a | 0.4348 | 0.5150 | 0.1084 | 0.0131 | 0.0183 | 0.0277 | 0.0197 | 1.56 |
| In a | 0.9876 | 0.5861 | 0.6868 | 0.0129 | 0.0175 | 0.0430 | 0.0245 | 1.93 |
| In a | 0.3709 | 0.9723 | 0.0444 | 0.0111 | 0.0146 | 0.0180 | 0.0146 | 1.15 |
| In a | 0.6376 | 0.0633 | 0.8003 | 0.0146 | 0.0153 | 0.0175 | 0.0158 | 1.25 |
| In a | 0.1401 | 0.0559 | 0.7672 | 0.0130 | 0.0167 | 0.0228 | 0.0175 | 1.38 |
| In a | 0.7534 | 0.8480 | 0.6820 | 0.0142 | 0.0222 | 0.0897 | 0.0420 | 3.32 |
| In a | 0.0886 | 0.7064 | 0.1083 | 0.0110 | 0.0156 | 0.0330 | 0.0199 | 1.57 |

| T (K) | Mean U of Li | Mean U of C | Mean U of Na | Mean U of Cu | Mean U of Ga | Mean U of In |
| --- | --- | --- | --- | --- | --- | --- |
| 0 | 0.0093 | 0.0061 | 0.0063 | 0.0027 | 0.0027 | 0.0021 |
| 100 | 0.0125 | 0.0091 | 0.0116 | 0.0099 | 0.0085 | 0.0077 |
| 200 | 0.0188 | 0.0147 | 0.0208 | 0.0189 | 0.0162 | 0.0149 |
| 300 | 0.0260 | 0.0208 | 0.0305 | 0.0281 | 0.0241 | 0.0222 |
| 400 | 0.0336 | 0.0272 | 0.0403 | 0.0373 | 0.0320 | 0.0296 |
| 600 | 0.0493 | 0.0402 | 0.0601 | 0.0558 | 0.0478 | 0.0443 |
| 900 | 0.0731 | 0.0599 | 0.0899 | 0.0836 | 0.0717 | 0.0664 |

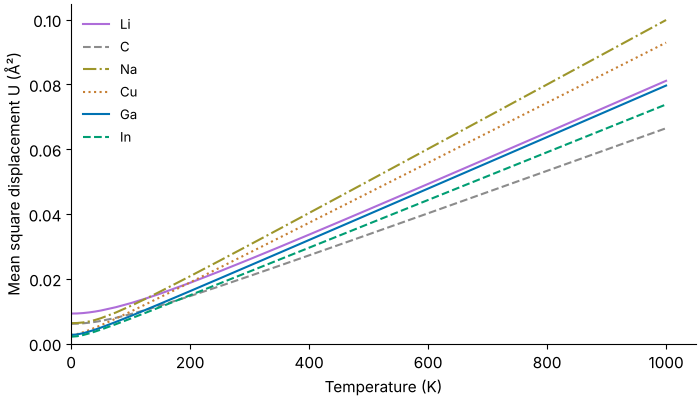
The harmonic mean square displacement along one direction in S7, averaged over directions and over each element's atoms. What remains at 0 K is zero-point motion.

#### The strongest X-ray line, worked through

For 0 0 1, d = 17.6371 Å, so 2θ = 5.01° and sin θ/λ = 0.0283 per Å. Each element's sum is over its atoms in the calculated cell of 60, and holds their phases and thermal factors.

| Element | f (electrons) | Sum, real part | Imaginary part |
| --- | --- | --- | --- |
| Li | 2.90 | −2.940 | 6.887 |
| C | 5.92 | −8.162 | 6.793 |
| Na | 10.85 | −5.565 | 0.723 |
| Cu | 28.81 | 9.507 | −5.898 |
| Ga | 30.76 | 5.315 | −2.897 |
| In | 48.66 | 3.262 | −2.985 |

Adding f times each sum gives |F| = 585.2 electrons. The line's strength is |F|² times the number of equivalent reflections, 2, times the Lorentz and polarisation factor (1 + cos²2θ)/(sin²θ·cos θ) = 1045.5. Neutrons have the same form without the factor 1 + cos²2θ.

#### Lines

From 2θ = 3.1° to 70°, 78 distinct reflections reach 1% of the strongest for X-rays or for neutrons. Reflections that overlap are listed apart.

| h k l | d (Å) | 2θ (°) | Equivalents | X-ray F (electrons) | X-ray strength (strongest = 100) | Neutron F (fm) | Neutron strength (strongest = 100) |
| --- | --- | --- | --- | --- | --- | --- | --- |
| 0 0 1 | 17.6371 | 5.01 | 2 | 585.2 | 100.0 | 71.7 | 100.0 |
| 0 1 0 | 9.1420 | 9.67 | 2 | 33.3 | 0.1 | 16.4 | 1.4 |
| 0 0 2 | 8.8186 | 10.02 | 2 | 119.8 | 1.0 | 93.3 | 42.5 |
| 0 1 1 | 7.9051 | 11.18 | 2 | 48.6 | 0.1 | 21.4 | 1.8 |
| 1 1 −2 | 4.3849 | 20.24 | 2 | 66.1 | 0.1 | 32.7 | 1.3 |
| 1 1 −3 | 3.9285 | 22.62 | 2 | 147.4 | 0.3 | 59.5 | 3.5 |
| 1 1 2 | 3.9174 | 22.68 | 2 | 89.2 | 0.1 | 58.8 | 3.4 |
| −1 2 2 | 3.7771 | 23.53 | 2 | 166.0 | 0.3 | 57.4 | 3.0 |
| 1 −2 2 | 3.6917 | 24.09 | 2 | 94.4 | 0.1 | 46.7 | 1.9 |
| 0 0 5 | 3.5274 | 25.23 | 2 | 96.7 | 0.1 | 72.0 | 4.1 |
| 1 1 −4 | 3.4501 | 25.80 | 2 | 62.1 | 0.0 | 44.2 | 1.5 |
| 1 1 3 | 3.4396 | 25.88 | 2 | 113.4 | 0.1 | 48.0 | 1.7 |
| −1 2 3 | 3.4230 | 26.01 | 2 | 88.6 | 0.1 | 68.7 | 3.5 |
| 1 −2 3 | 3.3284 | 26.76 | 2 | 174.6 | 0.3 | 84.5 | 5.1 |
| −2 1 1 | 3.1524 | 28.29 | 2 | 35.1 | 0.0 | 53.6 | 1.8 |
| 2 −1 0 | 3.1385 | 28.42 | 2 | 136.5 | 0.2 | 83.6 | 4.4 |
| −2 1 2 | 3.0691 | 29.07 | 2 | 61.3 | 0.0 | 43.3 | 1.1 |
| 0 3 0 | 3.0473 | 29.28 | 2 | 19.8 | 0.0 | 76.0 | 3.5 |
| 0 3 −1 | 3.0368 | 29.39 | 2 | 72.2 | 0.0 | 80.3 | 3.8 |
| 2 −1 1 | 3.0311 | 29.44 | 2 | 156.7 | 0.2 | 68.1 | 2.8 |
| 1 1 4 | 3.0108 | 29.65 | 2 | 171.8 | 0.2 | 56.5 | 1.9 |
| 0 3 1 | 2.9700 | 30.06 | 2 | 126.8 | 0.1 | 45.7 | 1.2 |
| 1 −2 4 | 2.9670 | 30.09 | 2 | 156.4 | 0.2 | 58.3 | 1.9 |
| 0 3 −2 | 2.9411 | 30.37 | 2 | 188.1 | 0.3 | 68.1 | 2.6 |
| 0 0 6 | 2.9395 | 30.38 | 2 | 87.2 | 0.1 | 76.7 | 3.3 |
| 0 1 6 | 2.7459 | 32.58 | 2 | 118.1 | 0.1 | 51.5 | 1.3 |
| −1 2 5 | 2.7202 | 32.90 | 2 | 154.5 | 0.1 | 50.1 | 1.2 |
| 1 1 −6 | 2.6563 | 33.72 | 2 | 178.3 | 0.2 | 52.5 | 1.3 |
| 1 −2 5 | 2.6412 | 33.91 | 2 | 123.0 | 0.1 | 84.8 | 3.3 |
| 0 0 7 | 2.5196 | 35.60 | 2 | 187.3 | 0.2 | 70.7 | 2.1 |
| −1 2 6 | 2.4276 | 37.00 | 2 | 178.7 | 0.2 | 75.7 | 2.2 |
| 0 3 −5 | 2.3856 | 37.68 | 2 | 289.0 | 0.4 | 68.1 | 1.7 |
| 1 −2 6 | 2.3601 | 38.10 | 2 | 96.4 | 0.0 | 52.2 | 1.0 |
| 2 2 −1 | 2.3600 | 38.10 | 2 | 414.2 | 0.8 | 92.7 | 3.2 |
| 1 1 6 | 2.3493 | 38.28 | 2 | 533.3 | 1.3 | 118.1 | 5.1 |
| 1 3 −4 | 2.3044 | 39.06 | 2 | 207.3 | 0.2 | 68.1 | 1.6 |
| −2 1 6 | 2.2786 | 39.52 | 2 | 461.7 | 0.9 | 130.9 | 5.9 |
| 0 3 5 | 2.2339 | 40.34 | 2 | 403.3 | 0.6 | 107.8 | 3.9 |
| −1 4 2 | 2.2261 | 40.49 | 2 | 284.4 | 0.3 | 74.9 | 1.9 |
| 2 −1 5 | 2.2226 | 40.56 | 2 | 432.6 | 0.7 | 106.9 | 3.8 |
| 0 3 −6 | 2.1894 | 41.20 | 2 | 520.9 | 1.0 | 137.8 | 6.1 |
| 1 3 −5 | 2.1703 | 41.58 | 2 | 225.7 | 0.2 | 60.5 | 1.2 |
| 0 2 7 | 2.1472 | 42.05 | 2 | 190.9 | 0.1 | 67.4 | 1.4 |
| −1 1 8 | 2.1169 | 42.68 | 2 | 161.7 | 0.1 | 72.7 | 1.6 |
| 1 1 −8 | 2.1074 | 42.88 | 2 | 308.9 | 0.3 | 83.9 | 2.1 |
| 1 1 7 | 2.1023 | 42.99 | 2 | 440.8 | 0.7 | 114.9 | 3.9 |
| 2 0 −7 | 2.0955 | 43.13 | 2 | 177.4 | 0.1 | 59.6 | 1.0 |
| −2 1 7 | 2.0839 | 43.39 | 2 | 420.7 | 0.6 | 83.4 | 2.0 |
| 3 0 −1 | 2.0786 | 43.50 | 2 | 457.8 | 0.7 | 125.9 | 4.6 |
| 3 0 −2 | 2.0686 | 43.72 | 2 | 295.5 | 0.3 | 112.5 | 3.6 |
| −2 3 5 | 2.0630 | 43.85 | 2 | 233.5 | 0.2 | 66.0 | 1.2 |
| 2 −4 0 | 2.0606 | 43.90 | 2 | 542.7 | 1.0 | 187.0 | 10.0 |
| 3 0 0 | 2.0601 | 43.91 | 2 | 480.7 | 0.8 | 125.8 | 4.5 |
| −2 4 1 | 2.0538 | 44.06 | 2 | 471.2 | 0.7 | 130.6 | 4.9 |
| 2 −4 1 | 2.0397 | 44.38 | 2 | 273.7 | 0.2 | 81.2 | 1.9 |
| 2 −1 6 | 2.0332 | 44.53 | 2 | 227.6 | 0.2 | 71.5 | 1.4 |
| −2 4 2 | 2.0200 | 44.83 | 2 | 273.2 | 0.2 | 87.4 | 2.1 |
| 1 4 −1 | 2.0186 | 44.87 | 2 | 295.8 | 0.3 | 102.1 | 2.9 |
| 3 0 1 | 2.0152 | 44.95 | 2 | 267.8 | 0.2 | 104.2 | 3.0 |
| 0 3 −7 | 2.0083 | 45.11 | 2 | 329.4 | 0.3 | 83.4 | 1.9 |
| 1 4 0 | 2.0082 | 45.11 | 2 | 452.1 | 0.6 | 117.5 | 3.8 |
| 1 4 −2 | 2.0028 | 45.24 | 2 | 274.4 | 0.2 | 108.9 | 3.2 |
| −3 1 4 | 2.0001 | 45.30 | 2 | 156.3 | 0.1 | 63.9 | 1.1 |
| 2 −4 2 | 1.9935 | 45.46 | 2 | 155.0 | 0.1 | 73.4 | 1.5 |
| 1 4 1 | 1.9729 | 45.96 | 2 | 393.6 | 0.5 | 120.4 | 3.8 |
| 2 −2 6 | 1.9699 | 46.04 | 2 | 214.9 | 0.1 | 64.7 | 1.1 |
| 0 0 9 | 1.9597 | 46.29 | 2 | 211.3 | 0.1 | 64.9 | 1.1 |
| 1 3 5 | 1.9550 | 46.41 | 2 | 193.0 | 0.1 | 66.8 | 1.2 |
| 1 4 2 | 1.9163 | 47.40 | 2 | 211.9 | 0.1 | 72.8 | 1.3 |
| −2 1 8 | 1.9090 | 47.59 | 2 | 247.9 | 0.2 | 79.3 | 1.6 |
| 2 −4 6 | 1.6642 | 55.15 | 2 | 115.1 | 0.0 | 75.4 | 1.1 |
| 3 −3 5 | 1.6220 | 56.71 | 2 | 182.9 | 0.1 | 77.1 | 1.1 |
| 3 −3 6 | 1.5423 | 59.93 | 2 | 272.4 | 0.1 | 87.1 | 1.3 |
| −1 5 7 | 1.4801 | 62.72 | 2 | 230.1 | 0.1 | 96.7 | 1.5 |
| 3 3 −6 | 1.4616 | 63.61 | 2 | 218.4 | 0.1 | 90.8 | 1.3 |
| 3 2 6 | 1.4157 | 65.93 | 2 | 215.5 | 0.1 | 91.1 | 1.2 |
| 3 3 4 | 1.4108 | 66.19 | 2 | 217.9 | 0.1 | 87.0 | 1.1 |
| 1 −2 12 | 1.3715 | 68.34 | 2 | 273.8 | 0.1 | 100.6 | 1.4 |

### Limits

As a test, six supercells were drawn from the harmonic phonons' own distribution of displacements, with zero-point motion. This is the rms force that the harmonic constants miss in them, as a share of the whole, at the first of 100, 300 and 600 K where it passes 40%. The test's supercell is smaller than the phonons', and has harmonic constants of its own. A large share need not shift an element's mean frequency much.

| T (K) | All atoms of S7 | Li | C | Na | Cu | Ga | In |
| --- | --- | --- | --- | --- | --- | --- | --- |
| 100 | 44% | 28% | 45% | 31% | 22% | 22% | 21% |

Texture, absorption, anomalous scattering and diffuse scattering are left out. Neutrons are strongly absorbed by natural In, and that absorption is left out. In S7 44% of the rms force at 100 K isn't harmonic, so its values at that temperature and above are rough. No separate long-range electric term is added to the phonons, so the splitting of longitudinal from transverse optical modes is missing at Γ and rough near it.

DFT did not finish relaxing S7, so its peaks' angles, and their shifts in the learned potential's cell, are for a cell that isn't at DFT's minimum.

## Local structure and the atoms' vibrations of polymorph S7

The phonons here are calculated in the learned interatomic potential that was used for the structure search.

Total scattering and X-ray absorption fine structure see distances between atoms, blurred by vibration. Neighbours tend to move together, so the blur is less than their separate motions would give. For two atoms joined by the unit vector d, the mean square relative displacement is σ² = d·U₁·d + d·U₂·d − 2⟨(d·u₁)(d·u₂)⟩, where U is an atom's own mean square displacement and the last term is summed over all the phonons with their phases.

### Polymorph S7

The phonons are the learned potential's, from a supercell of 2520 atoms and a mesh of 10×8×4 wave vectors. Distances are those of its static structure, with no thermal expansion.

#### Near contacts

Each row is a set of contacts that symmetry makes equal, in the first shell of its two elements. Two elements are listed if their shortest distance is within 1.25 times the larger of their nearest-neighbour distances. A shell ends at the widest gap in their distances that begins within 1.35 times the shortest. σ² is in Å². The last column is the share of the two atoms' separate motion at 300 K that their moving together removes.

| Pair | Length (Å) | In the primitive cell | σ² at 20 K | σ² at 100 K | σ² at 200 K | σ² at 300 K | σ² at 450 K | σ² at 600 K | Correlation |
| --- | --- | --- | --- | --- | --- | --- | --- | --- | --- |
| Li–C | 2.078 | 1 | 0.0069 | 0.0070 | 0.0076 | 0.0088 | 0.0112 | 0.0140 | 68% |
| Li–C | 2.134 | 1 | 0.0087 | 0.0089 | 0.0100 | 0.0120 | 0.0158 | 0.0200 | 64% |
| Li–C | 2.151 | 1 | 0.0087 | 0.0090 | 0.0104 | 0.0128 | 0.0170 | 0.0216 | 63% |
| Li–C | 2.151 | 1 | 0.0082 | 0.0085 | 0.0096 | 0.0117 | 0.0154 | 0.0195 | 60% |
| Li–C | 2.187 | 1 | 0.0102 | 0.0107 | 0.0127 | 0.0159 | 0.0216 | 0.0276 | 75% |
| Li–C | 2.203 | 1 | 0.0097 | 0.0100 | 0.0119 | 0.0149 | 0.0202 | 0.0258 | 60% |
| Li–C | 2.208 | 1 | 0.0098 | 0.0101 | 0.0120 | 0.0150 | 0.0204 | 0.0260 | 58% |
| Li–C | 2.209 | 1 | 0.0105 | 0.0109 | 0.0129 | 0.0160 | 0.0217 | 0.0278 | 69% |
| Li–C | 2.213 | 1 | 0.0105 | 0.0111 | 0.0135 | 0.0171 | 0.0234 | 0.0301 | 68% |
| Li–C | 2.217 | 1 | 0.0104 | 0.0109 | 0.0133 | 0.0168 | 0.0229 | 0.0295 | 64% |
| Li–C | 2.222 | 1 | 0.0096 | 0.0100 | 0.0120 | 0.0151 | 0.0204 | 0.0261 | 58% |
| Li–C | 2.227 | 1 | 0.0096 | 0.0101 | 0.0121 | 0.0152 | 0.0206 | 0.0264 | 50% |
| Li–C | 2.229 | 1 | 0.0101 | 0.0106 | 0.0129 | 0.0162 | 0.0221 | 0.0284 | 56% |
| Li–C | 2.238 | 1 | 0.0102 | 0.0108 | 0.0133 | 0.0170 | 0.0233 | 0.0300 | 58% |
| Li–C | 2.240 | 1 | 0.0105 | 0.0111 | 0.0137 | 0.0175 | 0.0240 | 0.0310 | 60% |
| Li–C | 2.241 | 1 | 0.0104 | 0.0109 | 0.0133 | 0.0168 | 0.0230 | 0.0296 | 51% |
| Li–C | 2.254 | 1 | 0.0099 | 0.0104 | 0.0124 | 0.0155 | 0.0209 | 0.0267 | 50% |
| Li–C | 2.255 | 1 | 0.0105 | 0.0111 | 0.0135 | 0.0171 | 0.0233 | 0.0300 | 51% |
| Li–C | 2.256 | 1 | 0.0109 | 0.0117 | 0.0146 | 0.0186 | 0.0256 | 0.0330 | 60% |
| Li–C | 2.258 | 1 | 0.0106 | 0.0112 | 0.0137 | 0.0174 | 0.0238 | 0.0307 | 48% |
| Li–C | 2.258 | 1 | 0.0107 | 0.0112 | 0.0138 | 0.0177 | 0.0243 | 0.0312 | 49% |
| Li–C | 2.285 | 1 | 0.0107 | 0.0112 | 0.0134 | 0.0169 | 0.0230 | 0.0296 | 51% |
| Li–C | 2.286 | 1 | 0.0110 | 0.0119 | 0.0150 | 0.0193 | 0.0266 | 0.0343 | 46% |
| Li–C | 2.319 | 1 | 0.0117 | 0.0127 | 0.0162 | 0.0210 | 0.0291 | 0.0377 | 56% |
| Li–C | 2.348 | 1 | 0.0120 | 0.0130 | 0.0167 | 0.0218 | 0.0304 | 0.0393 | 44% |
| Li–C | 2.361 | 1 | 0.0129 | 0.0142 | 0.0186 | 0.0246 | 0.0345 | 0.0448 | 55% |
| Li–C | 2.382 | 1 | 0.0129 | 0.0141 | 0.0183 | 0.0241 | 0.0338 | 0.0439 | 44% |
| Li–C | 2.386 | 1 | 0.0134 | 0.0147 | 0.0196 | 0.0260 | 0.0366 | 0.0476 | 52% |
| Li–C | 2.393 | 1 | 0.0121 | 0.0133 | 0.0171 | 0.0223 | 0.0311 | 0.0404 | 39% |
| Li–C | 2.406 | 1 | 0.0122 | 0.0133 | 0.0172 | 0.0225 | 0.0314 | 0.0407 | 49% |
| Li–C | 2.430 | 1 | 0.0131 | 0.0149 | 0.0201 | 0.0268 | 0.0378 | 0.0493 | 40% |
| Li–C | 2.433 | 1 | 0.0135 | 0.0156 | 0.0216 | 0.0291 | 0.0413 | 0.0539 | 35% |
| Li–C | 2.505 | 1 | 0.0137 | 0.0161 | 0.0223 | 0.0301 | 0.0427 | 0.0558 | 30% |
| Li–C | 2.590 | 1 | 0.0151 | 0.0184 | 0.0267 | 0.0366 | 0.0525 | 0.0689 | 22% |
| Li–C | 2.704 | 1 | 0.0170 | 0.0234 | 0.0369 | 0.0520 | 0.0756 | 0.0997 | 2% |
| Na–Li | 2.778 | 1 | 0.0105 | 0.0120 | 0.0164 | 0.0218 | 0.0308 | 0.0401 | 53% |
| Na–Li | 2.791 | 1 | 0.0100 | 0.0111 | 0.0147 | 0.0193 | 0.0270 | 0.0350 | 52% |
| Na–Li | 2.814 | 1 | 0.0112 | 0.0132 | 0.0184 | 0.0248 | 0.0352 | 0.0460 | 54% |
| Na–Li | 2.885 | 1 | 0.0107 | 0.0122 | 0.0167 | 0.0223 | 0.0314 | 0.0410 | 45% |
| Na–Li | 2.909 | 1 | 0.0125 | 0.0162 | 0.0244 | 0.0337 | 0.0486 | 0.0639 | 50% |
| Na–Li | 2.914 | 1 | 0.0117 | 0.0140 | 0.0199 | 0.0271 | 0.0387 | 0.0506 | 52% |
| Na–Li | 2.965 | 1 | 0.0122 | 0.0152 | 0.0224 | 0.0308 | 0.0442 | 0.0580 | 45% |
| Na–Li | 2.996 | 1 | 0.0110 | 0.0128 | 0.0177 | 0.0237 | 0.0336 | 0.0439 | 46% |
| Na–Li | 3.014 | 1 | 0.0110 | 0.0128 | 0.0178 | 0.0240 | 0.0340 | 0.0444 | 39% |
| Na–Li | 3.021 | 1 | 0.0118 | 0.0149 | 0.0219 | 0.0302 | 0.0433 | 0.0567 | 38% |
| Na–Li | 3.039 | 1 | 0.0112 | 0.0132 | 0.0184 | 0.0249 | 0.0354 | 0.0462 | 39% |
| Na–Li | 3.076 | 1 | 0.0111 | 0.0130 | 0.0181 | 0.0243 | 0.0345 | 0.0451 | 42% |
| Na–Li | 3.114 | 1 | 0.0126 | 0.0147 | 0.0210 | 0.0287 | 0.0411 | 0.0538 | 47% |
| Na–Li | 3.210 | 1 | 0.0110 | 0.0126 | 0.0174 | 0.0234 | 0.0331 | 0.0431 | 42% |
| Na–Li | 3.238 | 1 | 0.0109 | 0.0129 | 0.0180 | 0.0242 | 0.0344 | 0.0449 | 36% |
| Na–Li | 3.285 | 1 | 0.0133 | 0.0165 | 0.0245 | 0.0340 | 0.0490 | 0.0644 | 29% |
| Na–Li | 3.321 | 1 | 0.0137 | 0.0164 | 0.0242 | 0.0335 | 0.0482 | 0.0633 | 40% |
| Na–Li | 3.367 | 1 | 0.0120 | 0.0147 | 0.0213 | 0.0291 | 0.0417 | 0.0546 | 32% |
| Na–Li | 3.444 | 1 | 0.0125 | 0.0157 | 0.0233 | 0.0321 | 0.0462 | 0.0607 | 26% |
| Na–Li | 3.464 | 1 | 0.0162 | 0.0207 | 0.0322 | 0.0454 | 0.0661 | 0.0871 | 30% |
| Na–Li | 3.473 | 1 | 0.0138 | 0.0169 | 0.0251 | 0.0348 | 0.0502 | 0.0660 | 34% |
| Li–Ga | 2.685 | 1 | 0.0093 | 0.0103 | 0.0138 | 0.0184 | 0.0260 | 0.0338 | 51% |
| Li–Ga | 2.754 | 1 | 0.0109 | 0.0122 | 0.0169 | 0.0228 | 0.0326 | 0.0426 | 55% |
| Li–Ga | 2.876 | 1 | 0.0115 | 0.0143 | 0.0215 | 0.0299 | 0.0432 | 0.0568 | 52% |
| Li–Ga | 3.243 | 1 | 0.0116 | 0.0202 | 0.0341 | 0.0488 | 0.0716 | 0.0947 | 8% |
| Li–In | 2.844 | 1 | 0.0088 | 0.0101 | 0.0137 | 0.0183 | 0.0258 | 0.0336 | 46% |
| Li–In | 2.896 | 1 | 0.0085 | 0.0102 | 0.0143 | 0.0192 | 0.0273 | 0.0356 | 45% |
| Li–In | 2.935 | 1 | 0.0095 | 0.0113 | 0.0160 | 0.0217 | 0.0310 | 0.0405 | 49% |
| Li–In | 2.986 | 1 | 0.0094 | 0.0114 | 0.0164 | 0.0224 | 0.0320 | 0.0419 | 34% |
| Li–In | 3.002 | 1 | 0.0110 | 0.0132 | 0.0195 | 0.0269 | 0.0387 | 0.0508 | 40% |
| Li–In | 3.016 | 1 | 0.0111 | 0.0131 | 0.0190 | 0.0262 | 0.0376 | 0.0494 | 38% |
| Li–In | 3.168 | 1 | 0.0127 | 0.0193 | 0.0315 | 0.0450 | 0.0658 | 0.0870 | 9% |
| Li–In | 3.203 | 1 | 0.0151 | 0.0210 | 0.0340 | 0.0486 | 0.0712 | 0.0941 | 26% |
| Li–In | 3.300 | 1 | 0.0154 | 0.0245 | 0.0411 | 0.0592 | 0.0872 | 0.1154 | 8% |
| Li–In | 3.429 | 1 | 0.0148 | 0.0217 | 0.0357 | 0.0511 | 0.0749 | 0.0991 | 8% |
| C–C | 1.256 | 1 | 0.0015 | 0.0015 | 0.0015 | 0.0015 | 0.0015 | 0.0015 | 95% |
| C–C | 1.257 | 1 | 0.0015 | 0.0015 | 0.0015 | 0.0015 | 0.0015 | 0.0015 | 95% |
| C–C | 1.257 | 1 | 0.0015 | 0.0015 | 0.0015 | 0.0015 | 0.0015 | 0.0015 | 94% |
| C–C | 1.258 | 1 | 0.0015 | 0.0015 | 0.0015 | 0.0015 | 0.0015 | 0.0015 | 95% |
| C–C | 1.259 | 1 | 0.0015 | 0.0015 | 0.0015 | 0.0015 | 0.0015 | 0.0015 | 94% |
| C–C | 1.261 | 1 | 0.0015 | 0.0015 | 0.0015 | 0.0015 | 0.0015 | 0.0016 | 96% |
| Na–C | 2.499 | 1 | 0.0078 | 0.0086 | 0.0116 | 0.0155 | 0.0219 | 0.0285 | 66% |
| Na–C | 2.526 | 1 | 0.0079 | 0.0085 | 0.0113 | 0.0150 | 0.0211 | 0.0275 | 59% |
| Na–C | 2.589 | 1 | 0.0087 | 0.0097 | 0.0133 | 0.0181 | 0.0257 | 0.0336 | 55% |
| Na–C | 2.606 | 1 | 0.0086 | 0.0097 | 0.0136 | 0.0184 | 0.0262 | 0.0343 | 50% |
| Na–C | 2.610 | 1 | 0.0089 | 0.0099 | 0.0137 | 0.0186 | 0.0265 | 0.0347 | 51% |
| Na–C | 2.623 | 1 | 0.0095 | 0.0118 | 0.0178 | 0.0249 | 0.0360 | 0.0474 | 53% |
| Na–C | 2.644 | 1 | 0.0094 | 0.0120 | 0.0186 | 0.0261 | 0.0379 | 0.0500 | 45% |
| Na–C | 2.651 | 1 | 0.0095 | 0.0118 | 0.0180 | 0.0253 | 0.0367 | 0.0484 | 43% |
| Na–C | 2.658 | 1 | 0.0087 | 0.0110 | 0.0172 | 0.0243 | 0.0353 | 0.0464 | 37% |
| Na–C | 2.660 | 1 | 0.0101 | 0.0120 | 0.0178 | 0.0247 | 0.0356 | 0.0468 | 50% |
| Na–C | 2.660 | 1 | 0.0103 | 0.0122 | 0.0181 | 0.0251 | 0.0363 | 0.0477 | 53% |
| Na–C | 2.679 | 1 | 0.0105 | 0.0124 | 0.0184 | 0.0257 | 0.0371 | 0.0488 | 48% |
| Na–C | 2.684 | 1 | 0.0102 | 0.0124 | 0.0187 | 0.0260 | 0.0376 | 0.0495 | 42% |
| Na–C | 2.690 | 1 | 0.0100 | 0.0124 | 0.0192 | 0.0269 | 0.0391 | 0.0516 | 47% |
| Na–C | 2.698 | 1 | 0.0100 | 0.0125 | 0.0196 | 0.0277 | 0.0404 | 0.0532 | 34% |
| Na–C | 2.701 | 1 | 0.0097 | 0.0116 | 0.0172 | 0.0238 | 0.0343 | 0.0451 | 34% |
| Na–C | 2.707 | 1 | 0.0093 | 0.0108 | 0.0157 | 0.0216 | 0.0310 | 0.0407 | 40% |
| Na–C | 2.718 | 1 | 0.0107 | 0.0138 | 0.0213 | 0.0300 | 0.0437 | 0.0576 | 43% |
| Na–C | 2.745 | 1 | 0.0092 | 0.0105 | 0.0150 | 0.0206 | 0.0295 | 0.0387 | 39% |
| Na–C | 2.752 | 1 | 0.0108 | 0.0134 | 0.0206 | 0.0290 | 0.0421 | 0.0555 | 40% |
| Na–C | 2.756 | 1 | 0.0104 | 0.0131 | 0.0200 | 0.0281 | 0.0409 | 0.0539 | 25% |
| Na–C | 2.762 | 1 | 0.0100 | 0.0124 | 0.0190 | 0.0267 | 0.0387 | 0.0510 | 29% |
| Na–C | 2.776 | 1 | 0.0115 | 0.0150 | 0.0237 | 0.0336 | 0.0491 | 0.0648 | 34% |
| Na–C | 2.777 | 1 | 0.0118 | 0.0154 | 0.0248 | 0.0354 | 0.0518 | 0.0684 | 34% |
| Na–C | 2.787 | 1 | 0.0118 | 0.0151 | 0.0238 | 0.0338 | 0.0493 | 0.0651 | 34% |
| Na–C | 2.799 | 1 | 0.0109 | 0.0142 | 0.0224 | 0.0318 | 0.0464 | 0.0613 | 31% |
| Na–C | 2.802 | 1 | 0.0100 | 0.0119 | 0.0178 | 0.0247 | 0.0357 | 0.0470 | 31% |
| Na–C | 2.810 | 1 | 0.0109 | 0.0140 | 0.0219 | 0.0309 | 0.0450 | 0.0593 | 30% |
| Na–C | 2.816 | 1 | 0.0145 | 0.0227 | 0.0393 | 0.0571 | 0.0843 | 0.1118 | 20% |
| Na–C | 2.817 | 1 | 0.0156 | 0.0270 | 0.0480 | 0.0701 | 0.1038 | 0.1378 | 18% |
| Na–C | 2.874 | 1 | 0.0151 | 0.0246 | 0.0430 | 0.0627 | 0.0927 | 0.1230 | 9% |
| Na–C | 2.902 | 1 | 0.0128 | 0.0201 | 0.0341 | 0.0493 | 0.0727 | 0.0963 | 4% |
| Na–Ga | 2.976 | 1 | 0.0059 | 0.0077 | 0.0123 | 0.0175 | 0.0256 | 0.0338 | 50% |
| Na–Ga | 3.021 | 1 | 0.0063 | 0.0088 | 0.0144 | 0.0207 | 0.0304 | 0.0402 | 53% |
| Na–Ga | 3.039 | 1 | 0.0066 | 0.0090 | 0.0148 | 0.0212 | 0.0312 | 0.0413 | 55% |
| Na–Ga | 3.098 | 1 | 0.0059 | 0.0078 | 0.0126 | 0.0179 | 0.0263 | 0.0347 | 40% |
| Na–Ga | 3.171 | 1 | 0.0076 | 0.0132 | 0.0232 | 0.0338 | 0.0500 | 0.0664 | 59% |
| Na–Ga | 3.193 | 1 | 0.0067 | 0.0108 | 0.0185 | 0.0268 | 0.0396 | 0.0525 | 38% |
| Na–Ga | 3.262 | 1 | 0.0085 | 0.0136 | 0.0239 | 0.0349 | 0.0517 | 0.0686 | 32% |
| Na–Ga | 3.267 | 1 | 0.0091 | 0.0156 | 0.0279 | 0.0409 | 0.0606 | 0.0806 | 40% |
| Na–Ga | 3.496 | 1 | 0.0086 | 0.0160 | 0.0289 | 0.0424 | 0.0630 | 0.0837 | 9% |
| Na–Ga | 3.505 | 1 | 0.0114 | 0.0231 | 0.0429 | 0.0633 | 0.0943 | 0.1255 | 12% |
| Na–Ga | 3.531 | 1 | 0.0097 | 0.0206 | 0.0380 | 0.0560 | 0.0834 | 0.1109 | 24% |
| Na–Ga | 3.557 | 1 | 0.0091 | 0.0180 | 0.0328 | 0.0483 | 0.0718 | 0.0954 | 27% |
| Na–In | 3.146 | 1 | 0.0056 | 0.0075 | 0.0122 | 0.0174 | 0.0256 | 0.0338 | 47% |
| Na–In | 3.256 | 1 | 0.0068 | 0.0109 | 0.0189 | 0.0274 | 0.0406 | 0.0538 | 40% |
| Na–In | 3.262 | 1 | 0.0075 | 0.0127 | 0.0225 | 0.0328 | 0.0487 | 0.0646 | 48% |
| Na–In | 3.273 | 1 | 0.0073 | 0.0132 | 0.0236 | 0.0345 | 0.0512 | 0.0680 | 53% |
| Na–In | 3.312 | 1 | 0.0072 | 0.0112 | 0.0194 | 0.0282 | 0.0417 | 0.0554 | 37% |
| Na–In | 3.355 | 1 | 0.0071 | 0.0111 | 0.0193 | 0.0280 | 0.0415 | 0.0550 | 37% |
| Na–In | 3.359 | 1 | 0.0072 | 0.0115 | 0.0201 | 0.0293 | 0.0434 | 0.0576 | 33% |
| Na–In | 3.359 | 1 | 0.0063 | 0.0095 | 0.0163 | 0.0235 | 0.0347 | 0.0460 | 33% |
| Na–In | 3.382 | 1 | 0.0079 | 0.0136 | 0.0243 | 0.0356 | 0.0529 | 0.0702 | 34% |
| Na–In | 3.389 | 1 | 0.0083 | 0.0140 | 0.0251 | 0.0368 | 0.0546 | 0.0725 | 30% |
| Na–In | 3.428 | 1 | 0.0085 | 0.0146 | 0.0263 | 0.0386 | 0.0573 | 0.0761 | 28% |
| Na–In | 3.481 | 1 | 0.0080 | 0.0135 | 0.0240 | 0.0351 | 0.0520 | 0.0691 | 29% |
| Na–In | 3.497 | 1 | 0.0072 | 0.0120 | 0.0211 | 0.0308 | 0.0456 | 0.0605 | 25% |
| Na–In | 3.533 | 1 | 0.0099 | 0.0214 | 0.0398 | 0.0589 | 0.0877 | 0.1167 | 12% |
| Na–In | 3.605 | 1 | 0.0103 | 0.0217 | 0.0403 | 0.0596 | 0.0888 | 0.1181 | 19% |
| Na–In | 3.608 | 1 | 0.0135 | 0.0360 | 0.0690 | 0.1027 | 0.1534 | 0.2043 | 0% |
| Na–In | 3.705 | 1 | 0.0111 | 0.0247 | 0.0463 | 0.0686 | 0.1024 | 0.1362 | 5% |
| Na–In | 3.914 | 1 | 0.0086 | 0.0157 | 0.0285 | 0.0419 | 0.0623 | 0.0827 | 11% |
| Na–In | 3.935 | 1 | 0.0086 | 0.0172 | 0.0315 | 0.0465 | 0.0691 | 0.0919 | −2% |
| Na–In | 3.969 | 1 | 0.0084 | 0.0155 | 0.0281 | 0.0413 | 0.0614 | 0.0816 | 7% |
| Na–In | 4.061 | 1 | 0.0085 | 0.0158 | 0.0288 | 0.0423 | 0.0628 | 0.0835 | 6% |
| Na–In | 4.114 | 1 | 0.0088 | 0.0166 | 0.0302 | 0.0445 | 0.0662 | 0.0879 | 7% |
| Cu–Cu | 2.432 | 1 | 0.0025 | 0.0029 | 0.0043 | 0.0060 | 0.0086 | 0.0114 | 64% |
| Cu–Cu | 2.450 | 1 | 0.0029 | 0.0038 | 0.0059 | 0.0084 | 0.0122 | 0.0161 | 86% |
| Cu–Cu | 2.464 | 1 | 0.0028 | 0.0038 | 0.0061 | 0.0086 | 0.0125 | 0.0165 | 75% |
| Cu–Cu | 2.469 | 1 | 0.0027 | 0.0033 | 0.0049 | 0.0069 | 0.0100 | 0.0132 | 61% |
| Cu–Cu | 2.469 | 1 | 0.0028 | 0.0040 | 0.0063 | 0.0090 | 0.0131 | 0.0173 | 61% |
| Cu–Cu | 2.483 | 1 | 0.0029 | 0.0036 | 0.0056 | 0.0078 | 0.0114 | 0.0151 | 67% |
| Cu–Cu | 2.492 | 1 | 0.0029 | 0.0036 | 0.0056 | 0.0079 | 0.0114 | 0.0151 | 62% |
| Cu–Cu | 2.520 | 1 | 0.0031 | 0.0040 | 0.0063 | 0.0090 | 0.0131 | 0.0173 | 63% |
| Cu–Cu | 2.520 | 1 | 0.0030 | 0.0039 | 0.0061 | 0.0087 | 0.0127 | 0.0168 | 53% |
| Cu–Cu | 2.522 | 1 | 0.0037 | 0.0060 | 0.0103 | 0.0149 | 0.0220 | 0.0292 | 84% |
| Cu–Cu | 2.522 | 1 | 0.0030 | 0.0039 | 0.0062 | 0.0088 | 0.0128 | 0.0169 | 70% |
| Cu–Cu | 2.546 | 1 | 0.0035 | 0.0049 | 0.0081 | 0.0117 | 0.0172 | 0.0227 | 74% |
| Cu–Cu | 2.553 | 1 | 0.0032 | 0.0044 | 0.0070 | 0.0100 | 0.0147 | 0.0194 | 64% |
| Cu–Cu | 2.558 | 1 | 0.0032 | 0.0044 | 0.0072 | 0.0103 | 0.0151 | 0.0199 | 55% |
| Cu–Cu | 2.561 | 1 | 0.0032 | 0.0044 | 0.0070 | 0.0100 | 0.0147 | 0.0195 | 49% |
| Cu–Cu | 2.561 | 1 | 0.0033 | 0.0050 | 0.0084 | 0.0121 | 0.0179 | 0.0237 | 56% |
| Cu–Cu | 2.563 | 1 | 0.0035 | 0.0046 | 0.0076 | 0.0108 | 0.0159 | 0.0210 | 66% |
| Cu–Cu | 2.565 | 1 | 0.0032 | 0.0042 | 0.0068 | 0.0096 | 0.0141 | 0.0186 | 51% |
| Cu–Cu | 2.566 | 1 | 0.0040 | 0.0073 | 0.0129 | 0.0189 | 0.0280 | 0.0371 | 63% |
| Cu–Cu | 2.584 | 1 | 0.0035 | 0.0052 | 0.0087 | 0.0126 | 0.0185 | 0.0245 | 45% |
| Cu–Cu | 2.610 | 1 | 0.0038 | 0.0060 | 0.0102 | 0.0148 | 0.0218 | 0.0290 | 75% |
| Cu–Cu | 2.633 | 1 | 0.0036 | 0.0055 | 0.0094 | 0.0136 | 0.0200 | 0.0266 | 48% |
| Cu–Cu | 2.670 | 1 | 0.0040 | 0.0062 | 0.0107 | 0.0155 | 0.0229 | 0.0304 | 50% |
| Cu–Cu | 2.696 | 1 | 0.0043 | 0.0069 | 0.0120 | 0.0175 | 0.0259 | 0.0343 | 35% |
| Cu–Cu | 2.744 | 1 | 0.0046 | 0.0084 | 0.0151 | 0.0221 | 0.0327 | 0.0435 | 27% |
| Cu–Cu | 2.779 | 1 | 0.0052 | 0.0111 | 0.0204 | 0.0301 | 0.0448 | 0.0595 | 28% |
| Cu–Cu | 2.821 | 1 | 0.0105 | 0.0329 | 0.0639 | 0.0953 | 0.1426 | 0.1900 | 68% |
| Cu–Cu | 2.833 | 1 | 0.0050 | 0.0094 | 0.0170 | 0.0250 | 0.0371 | 0.0493 | 18% |
| Cu–Cu | 2.905 | 1 | 0.0089 | 0.0277 | 0.0536 | 0.0799 | 0.1195 | 0.1591 | −10% |
| Cu–Cu | 2.992 | 1 | 0.0061 | 0.0143 | 0.0269 | 0.0398 | 0.0594 | 0.0790 | −8% |
| Cu–Cu | 2.992 | 1 | 0.0092 | 0.0279 | 0.0540 | 0.0804 | 0.1203 | 0.1602 | 0% |
| Cu–Cu | 3.011 | 1 | 0.0169 | 0.0660 | 0.1302 | 0.1948 | 0.2918 | 0.3889 | −11% |
| Ga–Cu | 2.413 | 1 | 0.0024 | 0.0032 | 0.0048 | 0.0068 | 0.0098 | 0.0129 | 68% |
| Ga–Cu | 2.432 | 1 | 0.0025 | 0.0030 | 0.0045 | 0.0063 | 0.0091 | 0.0120 | 66% |
| Ga–Cu | 2.442 | 1 | 0.0026 | 0.0032 | 0.0049 | 0.0068 | 0.0099 | 0.0130 | 71% |
| Ga–Cu | 2.448 | 1 | 0.0025 | 0.0032 | 0.0048 | 0.0068 | 0.0098 | 0.0130 | 61% |
| Ga–Cu | 2.458 | 1 | 0.0030 | 0.0046 | 0.0077 | 0.0111 | 0.0163 | 0.0216 | 89% |
| Ga–Cu | 2.489 | 1 | 0.0028 | 0.0036 | 0.0056 | 0.0080 | 0.0116 | 0.0154 | 67% |
| Ga–Cu | 2.489 | 1 | 0.0027 | 0.0035 | 0.0055 | 0.0078 | 0.0114 | 0.0150 | 56% |
| Ga–Cu | 2.495 | 1 | 0.0028 | 0.0038 | 0.0061 | 0.0086 | 0.0126 | 0.0166 | 66% |
| Ga–Cu | 2.497 | 1 | 0.0028 | 0.0038 | 0.0060 | 0.0085 | 0.0125 | 0.0165 | 59% |
| Ga–Cu | 2.498 | 1 | 0.0028 | 0.0037 | 0.0059 | 0.0084 | 0.0123 | 0.0162 | 63% |
| Ga–Cu | 2.513 | 1 | 0.0028 | 0.0036 | 0.0057 | 0.0080 | 0.0117 | 0.0155 | 55% |
| Ga–Cu | 2.517 | 1 | 0.0028 | 0.0036 | 0.0056 | 0.0080 | 0.0116 | 0.0153 | 55% |
| Ga–Cu | 2.519 | 1 | 0.0029 | 0.0038 | 0.0060 | 0.0085 | 0.0124 | 0.0164 | 58% |
| Ga–Cu | 2.530 | 1 | 0.0031 | 0.0042 | 0.0067 | 0.0096 | 0.0140 | 0.0185 | 65% |
| Ga–Cu | 2.541 | 1 | 0.0034 | 0.0051 | 0.0085 | 0.0122 | 0.0180 | 0.0239 | 85% |
| Ga–Cu | 2.547 | 1 | 0.0030 | 0.0041 | 0.0067 | 0.0096 | 0.0141 | 0.0186 | 60% |
| Ga–Cu | 2.547 | 1 | 0.0032 | 0.0044 | 0.0072 | 0.0104 | 0.0152 | 0.0202 | 60% |
| Ga–Cu | 2.560 | 1 | 0.0035 | 0.0048 | 0.0080 | 0.0115 | 0.0170 | 0.0224 | 72% |
| Ga–Cu | 2.575 | 1 | 0.0039 | 0.0070 | 0.0125 | 0.0182 | 0.0270 | 0.0358 | 58% |
| Ga–Cu | 2.589 | 1 | 0.0038 | 0.0062 | 0.0108 | 0.0157 | 0.0232 | 0.0307 | 59% |
| Ga–Cu | 2.595 | 1 | 0.0039 | 0.0065 | 0.0113 | 0.0164 | 0.0243 | 0.0323 | 88% |
| Ga–Cu | 2.602 | 1 | 0.0036 | 0.0053 | 0.0090 | 0.0130 | 0.0192 | 0.0254 | 55% |
| Ga–Cu | 2.603 | 1 | 0.0038 | 0.0064 | 0.0112 | 0.0163 | 0.0241 | 0.0320 | 62% |
| Ga–Cu | 2.617 | 1 | 0.0038 | 0.0061 | 0.0106 | 0.0155 | 0.0229 | 0.0303 | 49% |
| Ga–Cu | 2.634 | 1 | 0.0036 | 0.0057 | 0.0098 | 0.0142 | 0.0210 | 0.0278 | 46% |
| Ga–Cu | 2.634 | 1 | 0.0042 | 0.0079 | 0.0142 | 0.0208 | 0.0308 | 0.0410 | 31% |
| Ga–Cu | 2.636 | 1 | 0.0036 | 0.0056 | 0.0096 | 0.0139 | 0.0205 | 0.0271 | 41% |
| Ga–Cu | 2.649 | 1 | 0.0041 | 0.0066 | 0.0115 | 0.0167 | 0.0247 | 0.0328 | 50% |
| Ga–Cu | 2.653 | 1 | 0.0045 | 0.0097 | 0.0177 | 0.0260 | 0.0387 | 0.0515 | 47% |
| Ga–Cu | 2.674 | 1 | 0.0052 | 0.0125 | 0.0233 | 0.0344 | 0.0513 | 0.0682 | 13% |
| Ga–Cu | 2.717 | 1 | 0.0056 | 0.0126 | 0.0236 | 0.0348 | 0.0519 | 0.0691 | 31% |
| Ga–Cu | 2.719 | 1 | 0.0042 | 0.0077 | 0.0138 | 0.0202 | 0.0300 | 0.0398 | 23% |
| Ga–Cu | 2.731 | 1 | 0.0041 | 0.0064 | 0.0112 | 0.0163 | 0.0241 | 0.0320 | 51% |
| Ga–Cu | 2.739 | 1 | 0.0046 | 0.0085 | 0.0153 | 0.0225 | 0.0334 | 0.0444 | 43% |
| Ga–Cu | 2.746 | 1 | 0.0055 | 0.0123 | 0.0230 | 0.0340 | 0.0506 | 0.0673 | 36% |
| Ga–Cu | 2.785 | 1 | 0.0049 | 0.0105 | 0.0194 | 0.0286 | 0.0425 | 0.0565 | 33% |
| Ga–Cu | 2.830 | 1 | 0.0060 | 0.0142 | 0.0266 | 0.0394 | 0.0588 | 0.0783 | 17% |
| Ga–Cu | 2.961 | 1 | 0.0065 | 0.0151 | 0.0284 | 0.0421 | 0.0628 | 0.0836 | 13% |
| Ga–Cu | 3.066 | 1 | 0.0065 | 0.0159 | 0.0300 | 0.0445 | 0.0664 | 0.0884 | 21% |
| In–Cu | 2.646 | 1 | 0.0025 | 0.0036 | 0.0059 | 0.0084 | 0.0123 | 0.0163 | 82% |
| In–Cu | 2.693 | 1 | 0.0029 | 0.0044 | 0.0074 | 0.0107 | 0.0158 | 0.0209 | 73% |
| In–Cu | 2.728 | 1 | 0.0029 | 0.0044 | 0.0074 | 0.0108 | 0.0159 | 0.0210 | 53% |
| In–Cu | 2.728 | 1 | 0.0030 | 0.0046 | 0.0078 | 0.0113 | 0.0167 | 0.0221 | 60% |
| In–Cu | 2.729 | 1 | 0.0033 | 0.0059 | 0.0104 | 0.0152 | 0.0225 | 0.0298 | 73% |
| In–Cu | 2.737 | 1 | 0.0030 | 0.0044 | 0.0075 | 0.0108 | 0.0159 | 0.0211 | 62% |
| In–Cu | 2.741 | 1 | 0.0031 | 0.0048 | 0.0082 | 0.0119 | 0.0176 | 0.0234 | 60% |
| In–Cu | 2.744 | 1 | 0.0032 | 0.0054 | 0.0094 | 0.0137 | 0.0202 | 0.0269 | 57% |
| In–Cu | 2.751 | 1 | 0.0032 | 0.0056 | 0.0098 | 0.0143 | 0.0212 | 0.0281 | 46% |
| In–Cu | 2.760 | 1 | 0.0032 | 0.0048 | 0.0082 | 0.0119 | 0.0176 | 0.0233 | 61% |
| In–Cu | 2.770 | 1 | 0.0035 | 0.0064 | 0.0114 | 0.0167 | 0.0248 | 0.0330 | 74% |
| In–Cu | 2.784 | 1 | 0.0041 | 0.0089 | 0.0164 | 0.0241 | 0.0359 | 0.0478 | 66% |
| In–Cu | 2.786 | 1 | 0.0030 | 0.0044 | 0.0075 | 0.0108 | 0.0160 | 0.0212 | 53% |
| In–Cu | 2.793 | 1 | 0.0033 | 0.0052 | 0.0090 | 0.0131 | 0.0194 | 0.0258 | 60% |
| In–Cu | 2.800 | 1 | 0.0039 | 0.0078 | 0.0142 | 0.0209 | 0.0310 | 0.0412 | 70% |
| In–Cu | 2.800 | 1 | 0.0035 | 0.0063 | 0.0112 | 0.0165 | 0.0244 | 0.0324 | 70% |
| In–Cu | 2.834 | 1 | 0.0034 | 0.0057 | 0.0100 | 0.0145 | 0.0215 | 0.0286 | 45% |
| In–Cu | 2.848 | 1 | 0.0039 | 0.0073 | 0.0132 | 0.0194 | 0.0288 | 0.0383 | 43% |
| In–Cu | 2.853 | 1 | 0.0042 | 0.0085 | 0.0156 | 0.0230 | 0.0342 | 0.0455 | 50% |
| In–Cu | 2.887 | 1 | 0.0041 | 0.0078 | 0.0143 | 0.0210 | 0.0312 | 0.0415 | 47% |
| In–Cu | 2.892 | 1 | 0.0037 | 0.0063 | 0.0113 | 0.0166 | 0.0246 | 0.0326 | 43% |
| In–Cu | 2.895 | 1 | 0.0047 | 0.0100 | 0.0187 | 0.0276 | 0.0411 | 0.0547 | 36% |
| In–Cu | 2.898 | 1 | 0.0039 | 0.0072 | 0.0130 | 0.0191 | 0.0285 | 0.0378 | 35% |
| In–Cu | 2.910 | 1 | 0.0039 | 0.0072 | 0.0131 | 0.0192 | 0.0286 | 0.0380 | 36% |
| In–Cu | 2.928 | 1 | 0.0041 | 0.0074 | 0.0134 | 0.0196 | 0.0292 | 0.0388 | 53% |
| In–Cu | 2.952 | 1 | 0.0041 | 0.0079 | 0.0144 | 0.0213 | 0.0316 | 0.0420 | 40% |
| In–Cu | 2.954 | 1 | 0.0050 | 0.0111 | 0.0208 | 0.0308 | 0.0459 | 0.0611 | 33% |
| In–Cu | 2.960 | 1 | 0.0049 | 0.0103 | 0.0191 | 0.0283 | 0.0421 | 0.0560 | 42% |
| In–Cu | 2.974 | 1 | 0.0039 | 0.0075 | 0.0137 | 0.0202 | 0.0300 | 0.0398 | 27% |
| In–Cu | 2.983 | 1 | 0.0046 | 0.0099 | 0.0183 | 0.0271 | 0.0404 | 0.0537 | 16% |
| In–Cu | 2.994 | 1 | 0.0051 | 0.0116 | 0.0218 | 0.0323 | 0.0482 | 0.0641 | 21% |
| In–Cu | 2.999 | 1 | 0.0046 | 0.0100 | 0.0186 | 0.0274 | 0.0409 | 0.0544 | 18% |
| Ga–Ga | 2.601 | 1 | 0.0028 | 0.0039 | 0.0062 | 0.0088 | 0.0129 | 0.0171 | 85% |
| Ga–Ga | 2.611 | 1 | 0.0029 | 0.0039 | 0.0062 | 0.0089 | 0.0130 | 0.0171 | 74% |
| Ga–Ga | 2.623 | 1 | 0.0030 | 0.0041 | 0.0066 | 0.0094 | 0.0138 | 0.0182 | 70% |
| Ga–Ga | 2.649 | 1 | 0.0033 | 0.0047 | 0.0079 | 0.0113 | 0.0167 | 0.0221 | 72% |
| Ga–Ga | 2.672 | 1 | 0.0029 | 0.0040 | 0.0066 | 0.0094 | 0.0138 | 0.0182 | 81% |
| Ga–Ga | 2.719 | 1 | 0.0036 | 0.0058 | 0.0100 | 0.0145 | 0.0214 | 0.0284 | 58% |
| Ga–Ga | 2.874 | 1 | 0.0047 | 0.0093 | 0.0171 | 0.0251 | 0.0374 | 0.0497 | 40% |
| Ga–Ga | 2.896 | 1 | 0.0040 | 0.0070 | 0.0124 | 0.0182 | 0.0270 | 0.0358 | 48% |
| Ga–Ga | 2.985 | 1 | 0.0070 | 0.0196 | 0.0376 | 0.0559 | 0.0835 | 0.1112 | 36% |
| Ga–Ga | 3.079 | 1 | 0.0062 | 0.0161 | 0.0306 | 0.0454 | 0.0678 | 0.0902 | 13% |
| Ga–Ga | 3.505 | 1 | 0.0085 | 0.0249 | 0.0481 | 0.0717 | 0.1073 | 0.1429 | 10% |
| In–Ga | 2.704 | 1 | 0.0024 | 0.0031 | 0.0049 | 0.0069 | 0.0101 | 0.0134 | 76% |
| In–Ga | 2.734 | 1 | 0.0025 | 0.0033 | 0.0053 | 0.0076 | 0.0112 | 0.0148 | 72% |
| In–Ga | 2.807 | 1 | 0.0026 | 0.0037 | 0.0062 | 0.0089 | 0.0131 | 0.0173 | 72% |
| In–Ga | 2.834 | 1 | 0.0029 | 0.0047 | 0.0081 | 0.0118 | 0.0175 | 0.0231 | 65% |
| In–Ga | 2.842 | 1 | 0.0030 | 0.0045 | 0.0078 | 0.0113 | 0.0167 | 0.0222 | 61% |
| In–Ga | 2.862 | 1 | 0.0030 | 0.0047 | 0.0080 | 0.0117 | 0.0172 | 0.0228 | 67% |
| In–Ga | 2.866 | 1 | 0.0032 | 0.0050 | 0.0088 | 0.0128 | 0.0189 | 0.0251 | 59% |
| In–Ga | 2.891 | 1 | 0.0033 | 0.0054 | 0.0094 | 0.0138 | 0.0204 | 0.0271 | 61% |
| In–Ga | 2.946 | 1 | 0.0031 | 0.0051 | 0.0090 | 0.0131 | 0.0193 | 0.0256 | 54% |
| In–Ga | 2.984 | 1 | 0.0033 | 0.0056 | 0.0098 | 0.0144 | 0.0213 | 0.0283 | 45% |
| In–Ga | 2.998 | 1 | 0.0038 | 0.0070 | 0.0126 | 0.0185 | 0.0276 | 0.0366 | 50% |
| In–Ga | 3.049 | 1 | 0.0036 | 0.0067 | 0.0122 | 0.0179 | 0.0267 | 0.0354 | 53% |
| In–Ga | 3.051 | 1 | 0.0036 | 0.0063 | 0.0112 | 0.0165 | 0.0245 | 0.0325 | 43% |
| In–Ga | 3.052 | 1 | 0.0043 | 0.0091 | 0.0168 | 0.0249 | 0.0371 | 0.0493 | 35% |
| In–Ga | 3.111 | 1 | 0.0039 | 0.0077 | 0.0140 | 0.0206 | 0.0307 | 0.0408 | 39% |
| In–Ga | 3.144 | 1 | 0.0038 | 0.0070 | 0.0127 | 0.0187 | 0.0278 | 0.0370 | 30% |
| In–Ga | 3.169 | 1 | 0.0045 | 0.0093 | 0.0174 | 0.0257 | 0.0382 | 0.0508 | 35% |
| In–Ga | 3.203 | 1 | 0.0038 | 0.0073 | 0.0133 | 0.0196 | 0.0291 | 0.0387 | 31% |
| In–Ga | 3.224 | 1 | 0.0038 | 0.0076 | 0.0139 | 0.0205 | 0.0304 | 0.0405 | 26% |
| In–Ga | 3.241 | 1 | 0.0049 | 0.0114 | 0.0215 | 0.0319 | 0.0476 | 0.0634 | 33% |
| In–In | 2.853 | 1 | 0.0022 | 0.0034 | 0.0058 | 0.0084 | 0.0125 | 0.0165 | 84% |
| In–In | 2.999 | 1 | 0.0029 | 0.0050 | 0.0090 | 0.0132 | 0.0197 | 0.0261 | 86% |
| In–In | 3.001 | 1 | 0.0028 | 0.0051 | 0.0091 | 0.0134 | 0.0199 | 0.0264 | 57% |
| In–In | 3.015 | 1 | 0.0028 | 0.0051 | 0.0092 | 0.0135 | 0.0201 | 0.0267 | 55% |
| In–In | 3.018 | 1 | 0.0028 | 0.0047 | 0.0085 | 0.0125 | 0.0185 | 0.0246 | 55% |
| In–In | 3.084 | 1 | 0.0032 | 0.0060 | 0.0110 | 0.0161 | 0.0240 | 0.0319 | 57% |
| In–In | 3.090 | 1 | 0.0032 | 0.0061 | 0.0113 | 0.0166 | 0.0247 | 0.0329 | 59% |
| In–In | 3.112 | 1 | 0.0031 | 0.0057 | 0.0105 | 0.0154 | 0.0229 | 0.0304 | 57% |
| In–In | 3.124 | 1 | 0.0037 | 0.0079 | 0.0147 | 0.0218 | 0.0325 | 0.0433 | 64% |
| In–In | 3.157 | 1 | 0.0032 | 0.0059 | 0.0107 | 0.0158 | 0.0234 | 0.0312 | 54% |
| In–In | 3.340 | 1 | 0.0038 | 0.0085 | 0.0161 | 0.0238 | 0.0355 | 0.0472 | 30% |
| In–In | 3.384 | 1 | 0.0050 | 0.0146 | 0.0283 | 0.0422 | 0.0630 | 0.0840 | 7% |

Where a shell is narrow, a measurement sees its thermal σ² and the static variance of its lengths added together. By kind, and split at any gap of over 0.2 Å, these are:

| Pair | Contacts in the primitive cell | Mean length (Å) | Static variance (Å²) | Thermal σ² at 20 K (Å²) | At 300 K | Range of lengths (Å) | Range of σ² at 300 K |
| --- | --- | --- | --- | --- | --- | --- | --- |
| Li–C | 35 | 2.293 | 0.0164 | 0.0111 | 0.0200 | 2.078 to 2.704 | 0.0088 to 0.0520 |
| Na–Li | 21 | 3.101 | 0.0486 | 0.0119 | 0.0282 | 2.778 to 3.473 | 0.0193 to 0.0454 |
| Li–Ga from 2.69 Å | 3 | 2.772 | 0.0062 | 0.0106 | 0.0237 | 2.685 to 2.876 | 0.0184 to 0.0299 |
| Li–Ga from 3.24 Å | 1 | 3.243 | 0.0000 | 0.0116 | 0.0488 | 3.243 to 3.243 | 0.0488 to 0.0488 |
| Li–In | 10 | 3.078 | 0.0323 | 0.0117 | 0.0339 | 2.844 to 3.429 | 0.0183 to 0.0592 |
| C–C | 6 | 1.258 | 0.0000 | 0.0015 | 0.0015 | 1.256 to 1.261 | 0.0015 to 0.0015 |
| Na–C | 32 | 2.712 | 0.0086 | 0.0105 | 0.0297 | 2.499 to 2.902 | 0.0150 to 0.0701 |
| Na–Ga from 2.98 Å | 8 | 3.128 | 0.0108 | 0.0071 | 0.0267 | 2.976 to 3.267 | 0.0175 to 0.0409 |
| Na–Ga from 3.50 Å | 4 | 3.522 | 0.0006 | 0.0097 | 0.0525 | 3.496 to 3.557 | 0.0424 to 0.0633 |
| Na–In from 3.15 Å | 17 | 3.409 | 0.0203 | 0.0082 | 0.0405 | 3.146 to 3.705 | 0.0174 to 0.1027 |
| Na–In from 3.91 Å | 5 | 3.999 | 0.0059 | 0.0086 | 0.0433 | 3.914 to 4.114 | 0.0413 to 0.0465 |
| Cu–Cu | 32 | 2.628 | 0.0276 | 0.0045 | 0.0260 | 2.432 to 3.011 | 0.0060 to 0.1948 |
| Ga–Cu | 39 | 2.607 | 0.0194 | 0.0038 | 0.0169 | 2.413 to 3.066 | 0.0063 to 0.0445 |
| In–Cu | 32 | 2.836 | 0.0096 | 0.0037 | 0.0184 | 2.646 to 2.999 | 0.0084 to 0.0323 |
| Ga–Ga from 2.60 Å | 10 | 2.771 | 0.0271 | 0.0041 | 0.0207 | 2.601 to 3.079 | 0.0088 to 0.0559 |
| Ga–Ga from 3.50 Å | 1 | 3.505 | 0.0000 | 0.0085 | 0.0717 | 3.505 to 3.505 | 0.0717 to 0.0717 |
| In–Ga | 20 | 2.986 | 0.0257 | 0.0035 | 0.0164 | 2.704 to 3.241 | 0.0069 to 0.0319 |
| In–In | 12 | 3.098 | 0.0198 | 0.0032 | 0.0177 | 2.853 to 3.384 | 0.0084 to 0.0422 |

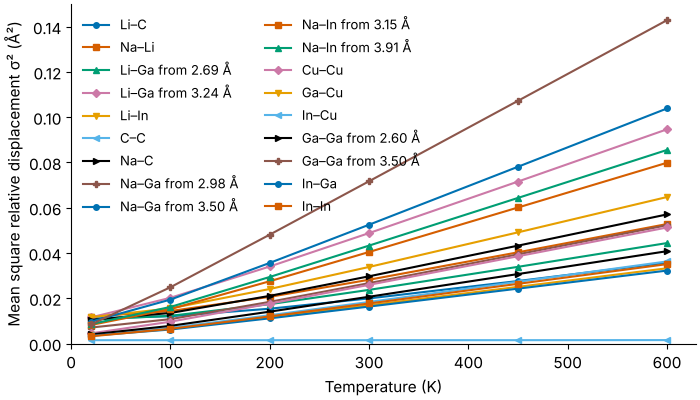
The mean σ² of each kind of near contact in S7. A stiff bond has a small value that rises slowly.

#### Pair distribution

Every pair within 13.5 Å adds a Gaussian of variance σ² at its distance. With ρᵢⱼ(r) the pairs of two elements per Å and per atom, each counted from both of its atoms, ρ the atoms per Å³ and w an element's weight, G(r) = Σ wᵢ·wⱼ·ρᵢⱼ(r)/(⟨w⟩²·r) − 4πr·ρ. Here ρ = 1/16.931. For X-rays w is taken as the atomic number, and for neutrons it is the natural element's scattering length in pymatgen's table. That length is negative for Li, whose pairs with the other elements give negative peaks. At 300 K, in 1/Å²:

| r (Å) | X-rays | neutrons |
| --- | --- | --- |
| 1.20 | −0.85 | 0.17 |
| 1.30 | −0.89 | 0.70 |
| 1.40 | −1.04 | −1.04 |
| 1.50 | −1.11 | −1.11 |
| 1.60 | −1.19 | −1.19 |
| 1.70 | −1.26 | −1.26 |
| 1.80 | −1.33 | −1.34 |
| 1.90 | −1.40 | −1.44 |
| 2.00 | −1.47 | −1.66 |
| 2.10 | −1.51 | −1.99 |
| 2.20 | −1.51 | −2.18 |
| 2.30 | −0.97 | −1.39 |
| 2.40 | 1.22 | 1.71 |
| 2.50 | 3.64 | 4.90 |
| 2.60 | 4.36 | 5.04 |
| 2.70 | 4.65 | 3.74 |
| 2.80 | 4.60 | 2.38 |
| 2.90 | 4.01 | 1.18 |
| 3.00 | 3.19 | 0.25 |
| 3.10 | 2.09 | −0.46 |
| 3.20 | 0.79 | −0.96 |
| 3.30 | −0.21 | −1.16 |
| 3.40 | −0.76 | −1.00 |
| 3.50 | −1.02 | −0.70 |
| 3.60 | −1.14 | −0.51 |
| 3.70 | −1.18 | −0.51 |
| 3.80 | −1.16 | −0.57 |
| 3.90 | −1.05 | −0.52 |
| 4.00 | −0.79 | −0.25 |
| 4.10 | −0.35 | 0.22 |
| 4.20 | 0.15 | 0.69 |
| 4.30 | 0.67 | 0.92 |
| 4.40 | 1.29 | 1.02 |
| 4.50 | 2.09 | 1.26 |
| 4.60 | 2.93 | 1.67 |
| 4.70 | 3.45 | 1.97 |
| 4.80 | 3.38 | 1.96 |
| 4.90 | 2.91 | 1.70 |
| 5.00 | 2.25 | 1.19 |
| 5.10 | 1.44 | 0.49 |
| 5.20 | 0.67 | −0.19 |
| 5.30 | 0.15 | −0.71 |
| 5.40 | −0.15 | −1.07 |
| 5.50 | −0.31 | −1.31 |
| 5.60 | −0.43 | −1.47 |
| 5.70 | −0.54 | −1.60 |
| 5.80 | −0.64 | −1.66 |
| 5.90 | −0.71 | −1.59 |
| 6.00 | −0.69 | −1.35 |
| 6.10 | −0.41 | −0.85 |
| 6.20 | 0.29 | 0.02 |
| 6.30 | 1.23 | 1.06 |
| 6.40 | 1.82 | 1.67 |
| 6.50 | 1.81 | 1.57 |
| 6.60 | 1.55 | 1.12 |
| 6.70 | 1.36 | 0.71 |
| 6.80 | 1.30 | 0.46 |
| 6.90 | 1.31 | 0.39 |
| 7.00 | 1.31 | 0.41 |
| 7.10 | 1.25 | 0.39 |
| 7.20 | 1.14 | 0.31 |
| 7.30 | 0.94 | 0.18 |
| 7.40 | 0.56 | −0.06 |
| 7.50 | 0.06 | −0.36 |
| 7.60 | −0.40 | −0.64 |
| 7.70 | −0.75 | −0.86 |
| 7.80 | −1.02 | −0.99 |
| 7.90 | −1.19 | −1.05 |
| 8.00 | −1.18 | −1.00 |

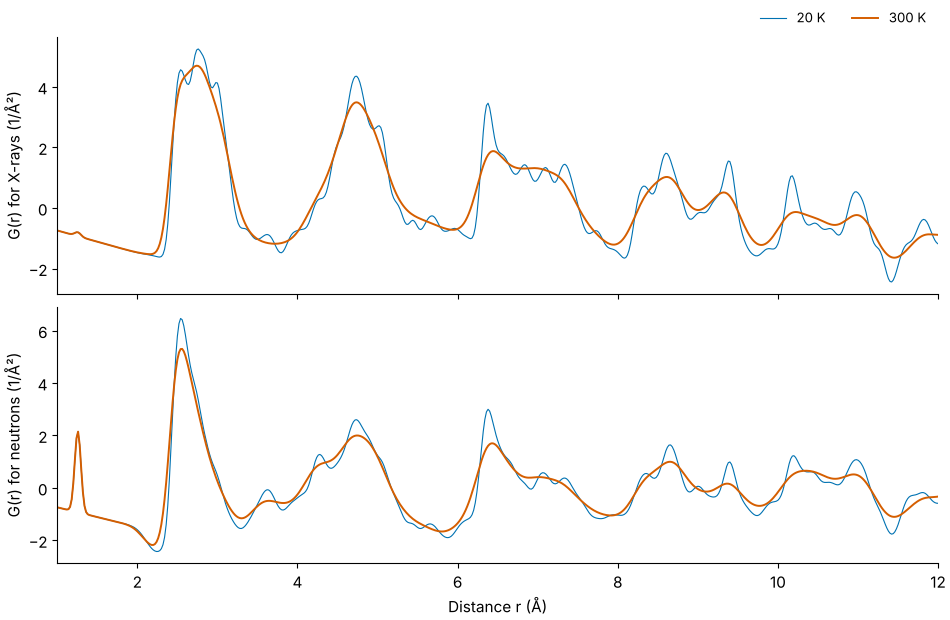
The reduced pair distribution function of S7 at 20 and 300 K, weighted for X-rays and for neutrons. The peaks' widths come from harmonic vibration alone, with no instrument's blur.

#### Kinetic energies and isotopes

An atom's kinetic energy K is half of its share of every mode's energy, and its mean force constant is its mass times its mean square angular frequency. K exceeds the classical 3kT/2 by an amount that, when hot, goes as the force constant over the mass, so among one element's sites the stiffest draws the heavy isotopes most. Modes too soft to count elsewhere are given their classical energy here. For a nominal isotope one unit heavier than the element's mean mass m, whether or not it has one, ln β = (K/kT − 3/2)/(m + 1), to first order in the mass. For the first site below at 300 K that is (48.109/25.852 − 1.5)/(6.94 + 1) = 45.46×10⁻³. Between two phases at equilibrium the difference of their 1000 ln β is the vibrational part of the fractionation, per thousand. In the heaviest elements the nucleus's size matters more.

| Element | Atoms | Nearest neighbour (Å) | K at 20 K (meV) | K at 300 K | K at 600 K | Force constant (N/m) | 1000 ln β at 300 K | At 600 K |
| --- | --- | --- | --- | --- | --- | --- | --- | --- |
| Li | 1 | 2.217 | 32.839 | 48.109 | 82.419 | 54 | 45.46 | 11.84 |
| Li | 1 | 2.078 | 27.325 | 45.974 | 81.323 | 42 | 35.06 | 9.18 |
| Li | 1 | 2.134 | 24.247 | 44.678 | 80.628 | 34 | 28.74 | 7.48 |
| Li | 1 | 2.208 | 33.227 | 48.328 | 82.539 | 56 | 46.53 | 12.14 |
| Li | 1 | 2.209 | 31.926 | 47.709 | 82.206 | 52 | 43.51 | 11.33 |
| Li | 1 | 2.187 | 33.208 | 48.372 | 82.565 | 56 | 46.74 | 12.20 |
| Li | 1 | 2.151 | 28.758 | 46.332 | 81.484 | 44 | 36.80 | 9.57 |
| Li | 1 | 2.203 | 32.452 | 47.977 | 82.352 | 54 | 44.82 | 11.68 |
| Li | 1 | 2.151 | 29.976 | 47.244 | 81.992 | 50 | 41.24 | 10.81 |
| C | 1 | 1.257 | 47.750 | 65.459 | 96.441 | 455 | 79.32 | 28.07 |
| C | 1 | 1.257 | 45.251 | 64.706 | 96.155 | 452 | 77.09 | 27.65 |
| C | 1 | 1.257 | 48.960 | 65.905 | 96.765 | 464 | 80.65 | 28.55 |
| C | 1 | 1.257 | 47.775 | 65.422 | 96.483 | 458 | 79.21 | 28.13 |
| C | 1 | 1.261 | 46.054 | 64.459 | 95.814 | 440 | 76.35 | 27.14 |
| C | 1 | 1.261 | 45.926 | 64.411 | 95.793 | 440 | 76.21 | 27.11 |
| C | 1 | 1.256 | 50.155 | 66.480 | 97.063 | 469 | 82.36 | 29.00 |
| C | 1 | 1.256 | 48.174 | 65.660 | 96.638 | 461 | 79.92 | 28.37 |
| C | 1 | 1.258 | 47.821 | 65.281 | 96.352 | 454 | 78.79 | 27.94 |
| C | 1 | 1.258 | 48.157 | 65.468 | 96.480 | 457 | 79.35 | 28.13 |
| C | 1 | 1.259 | 49.608 | 66.104 | 96.786 | 462 | 81.24 | 28.59 |
| C | 1 | 1.259 | 48.135 | 65.238 | 96.245 | 449 | 78.67 | 27.78 |
| Na | 1 | 2.499 | 12.880 | 40.375 | 78.363 | 30 | 2.57 | 0.65 |
| Na | 1 | 2.623 | 11.511 | 40.153 | 78.253 | 26 | 2.22 | 0.56 |
| Na | 1 | 2.610 | 14.077 | 40.673 | 78.515 | 35 | 3.06 | 0.77 |
| Na | 1 | 2.526 | 13.766 | 40.654 | 78.507 | 35 | 3.03 | 0.77 |
| Na | 1 | 2.658 | 14.110 | 40.684 | 78.522 | 35 | 3.07 | 0.78 |
| Na | 1 | 2.684 | 10.680 | 39.883 | 78.112 | 20 | 1.78 | 0.45 |
| Na | 1 | 2.644 | 12.494 | 40.377 | 78.367 | 30 | 2.58 | 0.65 |
| Na | 1 | 2.606 | 14.493 | 40.771 | 78.565 | 37 | 3.21 | 0.81 |
| Na | 1 | 2.589 | 11.859 | 40.105 | 78.225 | 24 | 2.14 | 0.54 |
| Cu | 1 | 2.483 | 13.488 | 40.495 | 78.422 | 87 | 1.03 | 0.26 |
| Cu | 1 | 2.520 | 13.439 | 40.494 | 78.422 | 88 | 1.03 | 0.26 |
| Cu | 1 | 2.442 | 14.528 | 40.827 | 78.592 | 105 | 1.23 | 0.31 |
| Cu | 1 | 2.450 | 11.977 | 40.316 | 78.333 | 79 | 0.92 | 0.23 |
| Cu | 1 | 2.489 | 12.813 | 40.374 | 78.361 | 81 | 0.96 | 0.24 |
| Cu | 1 | 2.432 | 13.238 | 40.657 | 78.508 | 96 | 1.13 | 0.29 |
| Cu | 1 | 2.432 | 14.042 | 40.769 | 78.564 | 102 | 1.19 | 0.30 |
| Cu | 1 | 2.469 | 14.449 | 40.782 | 78.569 | 102 | 1.20 | 0.30 |
| Cu | 1 | 2.413 | 14.065 | 40.784 | 78.571 | 103 | 1.20 | 0.30 |
| Cu | 1 | 2.492 | 12.070 | 40.161 | 78.253 | 70 | 0.83 | 0.21 |
| Cu | 1 | 2.546 | 12.532 | 40.265 | 78.305 | 76 | 0.89 | 0.22 |
| Cu | 1 | 2.464 | 13.053 | 40.502 | 78.427 | 88 | 1.03 | 0.26 |
| Ga | 1 | 2.589 | 11.743 | 40.211 | 78.279 | 80 | 0.78 | 0.20 |
| Ga | 1 | 2.601 | 9.892 | 39.852 | 78.098 | 60 | 0.59 | 0.15 |
| Ga | 1 | 2.458 | 14.649 | 40.869 | 78.613 | 117 | 1.14 | 0.29 |
| Ga | 1 | 2.413 | 15.222 | 41.057 | 78.711 | 128 | 1.25 | 0.32 |
| Ga | 1 | 2.560 | 10.804 | 39.918 | 78.130 | 64 | 0.62 | 0.16 |
| Ga | 1 | 2.649 | 10.570 | 39.917 | 78.130 | 64 | 0.62 | 0.16 |
| Ga | 1 | 2.541 | 11.656 | 40.159 | 78.253 | 77 | 0.76 | 0.19 |
| Ga | 1 | 2.611 | 11.446 | 40.110 | 78.228 | 75 | 0.73 | 0.18 |
| Ga | 1 | 2.432 | 13.466 | 40.639 | 78.498 | 105 | 1.02 | 0.26 |
| In | 1 | 2.646 | 9.579 | 39.725 | 78.033 | 87 | 0.32 | 0.08 |
| In | 1 | 2.728 | 9.128 | 39.590 | 77.964 | 74 | 0.27 | 0.07 |
| In | 1 | 2.770 | 8.336 | 39.462 | 77.899 | 63 | 0.23 | 0.06 |
| In | 1 | 2.704 | 8.598 | 39.547 | 77.943 | 71 | 0.26 | 0.06 |
| In | 1 | 2.760 | 8.841 | 39.545 | 77.942 | 70 | 0.26 | 0.06 |
| In | 1 | 2.728 | 8.872 | 39.542 | 77.940 | 70 | 0.26 | 0.06 |
| In | 1 | 2.734 | 8.942 | 39.611 | 77.975 | 76 | 0.28 | 0.07 |
| In | 1 | 2.729 | 7.721 | 39.370 | 77.853 | 54 | 0.20 | 0.05 |
| In | 1 | 2.737 | 8.704 | 39.558 | 77.949 | 72 | 0.26 | 0.07 |

### Limits

As a test, six supercells were drawn from the harmonic phonons' own distribution of displacements, with zero-point motion. This is the rms force that the harmonic constants miss in them, as a share of the whole, at the first of 100, 300 and 600 K where it passes 40%. The test's supercell is smaller than the phonons', and has harmonic constants of its own. A large share need not shift an element's mean frequency much.

| T (K) | All atoms of S7 | Li | C | Na | Cu | Ga | In |
| --- | --- | --- | --- | --- | --- | --- | --- |
| 100 | 44% | 28% | 45% | 31% | 22% | 22% | 21% |

The motion is harmonic, so the peaks are symmetric. These values have no error bar of their own. In S7 44% of the rms force at 100 K isn't harmonic, so its values at that temperature and above are rough. No separate long-range electric term is added to the phonons, so the splitting of longitudinal from transverse optical modes is missing at Γ and rough near it. The Li–C shell has no clear end, as the next distance after 2.704 Å is 2.859 Å. The Na–C shell has no clear end, as the next distance after 2.902 Å is 3.059 Å. The Ga–Cu shell has no clear end, as the next distance after 3.066 Å is 3.213 Å. Neutrons are strongly absorbed by natural In, and that absorption is left out.

## Optical properties of Na3Li3In3Ga3Cu4C4 in polymorph S7

It is one ordered structure, in space group P1.

#### Set-up

The cell has 60 atoms, and these vectors in Å, which fix the axes x, y and z and all fractional coordinates: a₁ = (6.3259, 0.0028, -0.0089); a₂ = (-1.9818, 9.1279, -0.0254); a₃ = (-2.0319, -1.0274, 17.4530). The ground state is that of r²SCAN+rVV10 in VASP, at 600 eV on a 6×4×2 mesh, with 504 valence electrons.

```
       N       E                     dE             d eps       ncg     rms          rms(c)
DAV:   1    -0.612614518728E+03   -0.61261E+03   -0.10510E+01 30120   0.279E+01    0.742E+00
DAV:   2    -0.612560236255E+03    0.54282E-01   -0.62395E+00 29864   0.363E+01    0.621E+00
DAV:   3    -0.612145513321E+03    0.41472E+00   -0.18093E+00 29312   0.213E+01    0.260E+00
DAV:   4    -0.612168454378E+03   -0.22941E-01   -0.52755E-01 32480   0.627E+00    0.199E+00
DAV:   5    -0.612183491240E+03   -0.15037E-01   -0.14276E-01 32304   0.347E+00    0.128E+00
DAV:   6    -0.612189665335E+03   -0.61741E-02   -0.76011E-02 29680   0.344E+00    0.829E-01
DAV:   7    -0.612187826569E+03    0.18388E-02   -0.18706E-02 32800   0.225E+00    0.504E-01
DAV:   8    -0.612187255283E+03    0.57129E-03   -0.12037E-02 28744   0.123E+00    0.246E-01
DAV:   9    -0.612187306068E+03   -0.50785E-04   -0.44100E-03 31872   0.617E-01    0.162E-01
DAV:  10    -0.612187233170E+03    0.72899E-04   -0.20786E-03 29568   0.478E-01    0.828E-02
DAV:  11    -0.612187156655E+03    0.76514E-04   -0.67148E-04 30496   0.217E-01    0.513E-02
DAV:  12    -0.612187111605E+03    0.45050E-04   -0.22017E-04 23072   0.122E-01    0.359E-02
DAV:  13    -0.612187066646E+03    0.44959E-04   -0.34678E-05 14008   0.775E-02    0.199E-02
DAV:  14    -0.612187071975E+03   -0.53289E-05   -0.13538E-05 12104   0.682E-02
   1 F= -.61218707E+03 E0= -.61216832E+03  d E =-.375139E-01
```

Its density was then held while many empty bands were found on other meshes. ε₂ is the sum of the squared dipoles of all the vertical transitions at each energy, broadened by Gaussians of 0.2 eV, and ε₁ follows from it by the Kramers–Kronig relation. This treats electrons and holes as independent, so it has no excitons, no local fields and no transitions that need a phonon. These are the optical run's main settings.

```
ENCUT = 600
NBANDS = 534
ISMEAR = 0
SIGMA = 0.2
METAGGA = R2SCAN
LUSE_VDW = True
BPARAM = 11.95
CPARAM = 0.0093
ICHARG = 11
LOPTICS = True
OMEGAMAX = 120
NEDOS = 12001
CSHIFT = 0.01
```

#### Convergence

Bands cross the Fermi level, so there is no gap, and the free electrons screen light with a plasma energy ωp, which their velocities at the Fermi level set. The run has no spin. Magnetic order or a larger cell, which it doesn't allow, could open a gap. A run is complete up to its top band's lowest level, measured from the Fermi level, and VASP rounds the number of bands up to suit its processors.

On the 2×2×2 mesh VASP gives this tensor of ωp², in eV²:

```
 plasma frequency squared (from intraband transitions)
       0.000      -0.000      -0.000
      -0.000       0.000      -0.000
      -0.000      -0.000       0.000
```

On the 3×2×2 mesh VASP gives this tensor of ωp², in eV²:

```
 plasma frequency squared (from intraband transitions)
      11.385      -0.980      -0.013
      -0.980       0.907      -0.000
      -0.013      -0.000       0.001
```

On the 4×3×2 mesh VASP gives this tensor of ωp², in eV²:

```
 plasma frequency squared (from intraband transitions)
       3.405       1.190      -0.008
       1.190       3.379      -0.012
      -0.008      -0.012       0.001
```

| Mesh | Distinct points | Bands | Complete to (eV) | ωp² along x (eV²) | Along y | Along z |
| --- | --- | --- | --- | --- | --- | --- |
| 2×2×2 | 8 | 544 | 21.96 | 0.00 | 0.00 | 0.00 |
| 3×2×2 | 8 | 544 | 22.09 | 11.38 | 0.91 | 0.00 |
| 4×3×2 | 14 | 544 | 22.13 | 3.40 | 3.38 | 0.00 |

A metal's sums are rough, so the meshes are averaged. Symmetry cancels the velocity at every point of the 2×2×2 mesh, so its ωp² is left out of the mean, and it takes the others'. The free electrons add −ωp² / (ω (ω + iγ)) to the tensor, with an assumed damping γ of 0.1 eV. VASP's mean ωp² is 3.180 eV², whose root is 1.78 eV. That is rough, and its filling is smeared by 0.2 eV. The calculation of the carriers, which interpolates the bands to a far denser mesh, gave principal plasma energies of 0.048, 1.835 and 2.718 eV. Those are used from here on, along their own axes: 0.048 eV along (0.00, 0.00, 1.00), 1.835 eV along (-0.12, 0.99, 0.00) and 2.718 eV along (0.99, 0.12, 0.00).

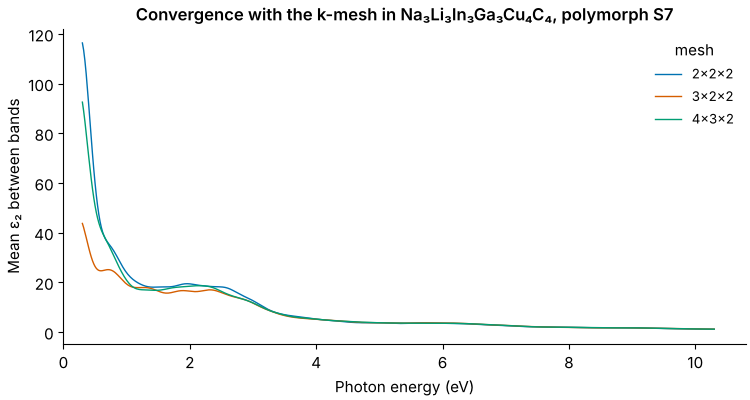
The mean ε₂ of transitions between bands on each k-mesh, as calculated, with no shift and no further smoothing.

#### The spectrum

 These are rows of VASP's imaginary part, every 0.1 eV and then every 0.5, on the 4×3×2 mesh, which has only the transitions between bands.

```
  frequency dependent IMAGINARY DIELECTRIC FUNCTION (independent particle, no local field effects) density-density
     E(ev)      X         Y         Z
    0.100000  110.683717   73.459126    0.265770
    0.200000  170.183188  114.072661    0.515569
    0.300000  165.763908  111.284886    0.750395
    0.400000  126.680858   84.184413    1.015662
    0.500000   90.731259   60.477330    1.373192
    0.600000   70.970327   50.254648    1.801584
    0.700000   58.758928   46.472450    2.240596
    0.800000   46.339763   42.374516    2.796424
    0.900000   34.700520   37.118147    3.657575
    1.000000   26.495018   31.241035    4.804660
    1.100000   22.096116   26.210815    6.128647
    1.200000   20.203103   23.542600    7.656152
    1.300000   18.985715   22.501854    9.406375
    1.400000   17.744616   21.543248   11.239215
    1.500000   17.040145   20.331575   13.095682
    1.600000   17.027429   19.277697   15.227285
    1.700000   16.856323   18.472148   17.788800
    1.800000   15.979077   17.593939   20.575708
    1.900000   14.977059   16.422172   23.354867
    2.000000   14.563212   15.100990   25.768541
    2.100000   14.485118   13.882211   27.544986
    2.200000   14.069035   12.845601   28.977226
    2.300000   13.141005   12.075273   29.823532
    2.400000   11.837729   11.644012   29.181163
    2.500000   10.520989   11.287133   27.293457
    2.600000    9.769572   10.639870   25.265827
    2.700000    9.666407    9.784319   23.525274
    2.800000    9.675356    9.106925   21.883627
    2.900000    9.340090    8.691616   20.183103
    3.000000    8.638197    8.243349   18.322568
    3.100000    7.814162    7.520511   16.248192
    3.200000    7.107572    6.640299   14.186379
    3.300000    6.602928    5.894870   12.417979
    3.400000    6.210165    5.404552   10.917191
    3.500000    5.797916    5.117485    9.579615
    3.600000    5.391295    4.972185    8.493072
    3.700000    5.124556    4.917039    7.735894
    3.800000    4.992109    4.869006    7.192419
    3.900000    4.844744    4.757520    6.724025
    4.000000    4.617157    4.601972    6.306180
    4.100000    4.363204    4.455933    5.965555
    4.200000    4.123452    4.326884    5.718098
    4.300000    3.903658    4.205797    5.549406
    4.400000    3.722421    4.075187    5.416753
    4.500000    3.606108    3.925007    5.268916
    4.600000    3.556793    3.788554    5.062392
    4.700000    3.552632    3.694212    4.794449
    4.800000    3.574676    3.622821    4.518703
    4.900000    3.604801    3.545257    4.287517
    5.000000    3.616976    3.465371    4.120129
    5.100000    3.597402    3.408267    4.015235
    5.200000    3.566917    3.382491    3.934964
    5.300000    3.575760    3.370777    3.833073
    5.400000    3.653414    3.351405    3.714469
    5.500000    3.772022    3.330797    3.607010
    5.600000    3.880987    3.347042    3.514962
    5.700000    3.944588    3.405361    3.428299
    5.800000    3.960646    3.453095    3.345804
    5.900000    3.964294    3.463308    3.282389
    6.000000    3.972891    3.463898    3.241127
    6.100000    3.959266    3.463054    3.198785
    6.200000    3.907467    3.444991    3.146604
    6.300000    3.825363    3.417395    3.092580
    6.400000    3.714001    3.377480    3.026831
    6.500000    3.579699    3.299105    2.935305
    6.600000    3.439531    3.182646    2.821271
    6.700000    3.306947    3.051982    2.704793
    6.800000    3.185789    2.917257    2.603372
    6.900000    3.062114    2.771894    2.506405
    7.000000    2.914132    2.616599    2.393424
    7.100000    2.740121    2.469739    2.271674
    7.200000    2.566140    2.346310    2.167736
    7.300000    2.415719    2.241550    2.092064
    7.400000    2.289591    2.146851    2.032757
    7.500000    2.186223    2.066936    1.979888
    7.600000    2.112986    2.011029    1.937084
    7.700000    2.070172    1.979209    1.901963
    7.800000    2.050238    1.961986    1.862657
    7.900000    2.043218    1.945462    1.818928
    8.000000    2.024002    1.917115    1.778884
    8.100000    1.970222    1.875994    1.743429
    8.200000    1.895098    1.835249    1.710281
    8.300000    1.822630    1.805083    1.683495
    8.400000    1.756105    1.782432    1.672597
    8.500000    1.698551    1.764751    1.679624
    8.600000    1.662796    1.755888    1.694717
    8.700000    1.646005    1.756069    1.707041
    8.800000    1.632671    1.768667    1.713861
    8.900000    1.613610    1.797310    1.715234
    9.000000    1.581419    1.824581    1.703783
    9.100000    1.534788    1.825379    1.671267
    9.200000    1.486499    1.789803    1.621731
    9.300000    1.448005    1.721093    1.568146
    9.400000    1.416376    1.635576    1.518865
    9.500000    1.381148    1.556687    1.473176
    9.600000    1.338133    1.494879    1.426222
    9.700000    1.294728    1.444368    1.376678
    9.800000    1.261309    1.399837    1.327743
    9.900000    1.239195    1.359341    1.279256
   10.000000    1.221576    1.316365    1.227708
   10.100000    1.202349    1.267666    1.175823
   10.200000    1.180880    1.220364    1.133335
   10.300000    1.160087    1.181750    1.105619
   10.500000    1.113359    1.130978    1.079552
   11.000000    0.991587    1.011358    1.038385
   11.500000    0.926502    0.932526    0.950828
   12.000000    0.853122    0.878168    0.834495
   12.500000    0.730693    0.779652    0.724578
   13.000000    0.636408    0.691957    0.670405
   13.500000    0.562836    0.618182    0.604426
   14.000000    0.518022    0.547290    0.532947
   14.500000    0.484645    0.483292    0.506439
   15.000000    0.488677    0.470345    0.500519
   15.500000    0.493475    0.496769    0.520014
   16.000000    0.479485    0.466756    0.504487
   16.500000    0.457419    0.425392    0.471086
   17.000000    0.433403    0.398566    0.449063
   17.500000    0.414816    0.389604    0.437207
   18.000000    0.403196    0.395288    0.435031
   18.500000    0.400367    0.401023    0.436190
   19.000000    0.380534    0.394339    0.413720
   19.500000    0.371161    0.381092    0.394998
   20.000000    0.378822    0.386618    0.406264
   20.500000    0.370547    0.375980    0.387631
   21.000000    0.355152    0.352155    0.349962
   21.500000    0.348728    0.355708    0.348391
```

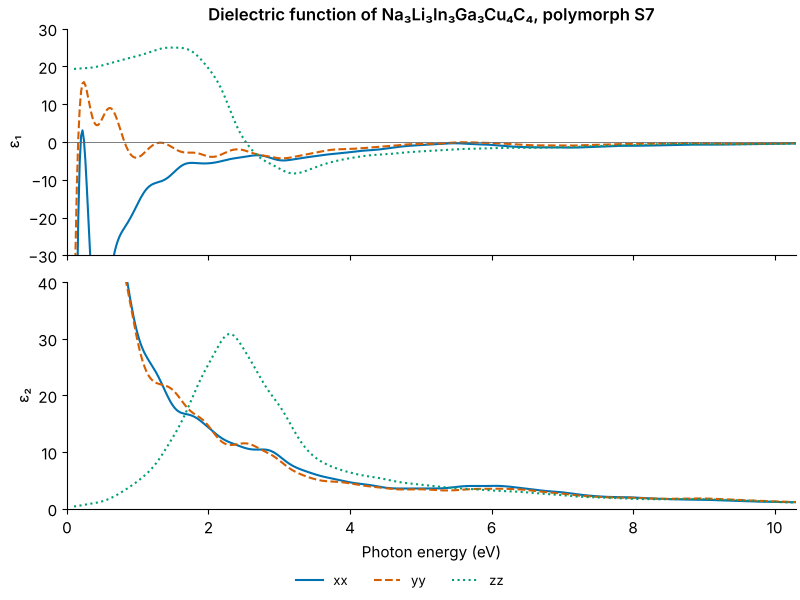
The real (top) and imaginary (bottom) diagonal parts of the dielectric tensor from independent transitions in r²SCAN+rVV10, with the free electrons' term. It is drawn from 0.1 eV, with the scales cut.

The table gives the tensor that results, in the axes above, each value as a mean over 0.02 eV. The complex index is n + ik = √ε, the absorption coefficient is α = 4πk/λ, and the reflectance face on is |(√ε − 1)/(√ε + 1)|². In the table n, k and α are those of the mean of the tensor's diagonal, and R is the mean over its three principal polarisations.

| Energy (eV) | ε₁ xx | ε₁ yy | ε₁ zz | ε₂ xx | ε₂ yy | ε₂ zz | n | k | α (1/µm) | R (%) |
| --- | --- | --- | --- | --- | --- | --- | --- | --- | --- | --- |
| 0.2 | 1.60 | 13.40 | 19.47 | 247.16 | 107.19 | 0.60 | 8.073 | 7.327 | 14.85 | 66.1 |
| 0.3 | -19.39 | 11.67 | 19.59 | 201.95 | 85.74 | 0.82 | 7.078 | 6.793 | 20.66 | 65.0 |
| 0.4 | -49.48 | 4.71 | 19.84 | 145.48 | 65.42 | 1.02 | 5.604 | 6.302 | 25.55 | 64.3 |
| 0.5 | -50.44 | 6.25 | 20.27 | 93.66 | 50.68 | 1.31 | 4.540 | 5.347 | 27.10 | 62.8 |
| 0.6 | -37.07 | 8.98 | 20.79 | 64.82 | 46.05 | 1.77 | 4.195 | 4.475 | 27.22 | 61.5 |
| 0.7 | -27.25 | 6.35 | 21.32 | 52.32 | 45.40 | 2.39 | 4.093 | 4.076 | 28.92 | 60.8 |
| 0.8 | -23.07 | 0.68 | 21.81 | 44.18 | 42.08 | 3.14 | 3.848 | 3.873 | 31.40 | 60.6 |
| 0.9 | -20.01 | -3.30 | 22.28 | 36.59 | 35.85 | 3.97 | 3.545 | 3.593 | 32.77 | 60.0 |
| 1.0 | -16.32 | -4.10 | 22.77 | 30.79 | 29.46 | 4.86 | 3.354 | 3.235 | 32.79 | 58.8 |
| 1.1 | -13.06 | -2.75 | 23.33 | 27.39 | 24.94 | 5.88 | 3.322 | 2.920 | 32.56 | 57.2 |
| 1.2 | -11.28 | -1.04 | 23.96 | 25.32 | 22.75 | 7.11 | 3.367 | 2.731 | 33.22 | 56.0 |
| 1.3 | -10.59 | -0.22 | 24.57 | 23.10 | 22.03 | 8.70 | 3.399 | 2.640 | 34.78 | 55.7 |
| 1.4 | -9.78 | -0.52 | 24.92 | 20.44 | 21.69 | 10.63 | 3.400 | 2.586 | 36.69 | 55.6 |
| 1.5 | -8.24 | -1.55 | 24.99 | 18.15 | 20.91 | 12.68 | 3.394 | 2.541 | 38.63 | 55.3 |
| 1.6 | -6.56 | -2.52 | 24.93 | 17.01 | 19.43 | 14.89 | 3.405 | 2.512 | 40.74 | 54.7 |
| 1.7 | -5.65 | -2.82 | 24.57 | 16.67 | 17.81 | 17.52 | 3.428 | 2.528 | 43.55 | 54.4 |
| 1.8 | -5.55 | -2.85 | 23.53 | 16.24 | 16.73 | 20.42 | 3.431 | 2.594 | 47.32 | 54.4 |
| 1.9 | -5.68 | -3.26 | 21.72 | 15.39 | 15.89 | 23.14 | 3.384 | 2.681 | 51.63 | 54.8 |
| 2.0 | -5.65 | -3.84 | 19.48 | 14.32 | 14.61 | 25.52 | 3.300 | 2.750 | 55.74 | 55.0 |
| 2.1 | -5.42 | -3.85 | 16.85 | 13.25 | 12.97 | 27.81 | 3.218 | 2.798 | 59.56 | 54.9 |
| 2.2 | -5.00 | -3.16 | 13.28 | 12.35 | 11.72 | 29.91 | 3.145 | 2.861 | 63.79 | 54.2 |
| 2.3 | -4.55 | -2.33 | 8.69 | 11.72 | 11.25 | 30.84 | 3.046 | 2.945 | 68.65 | 53.5 |
| 2.4 | -4.24 | -1.95 | 4.20 | 11.24 | 11.37 | 30.01 | 2.906 | 3.018 | 73.41 | 53.3 |
| 2.5 | -3.96 | -2.19 | 0.75 | 10.79 | 11.55 | 28.15 | 2.750 | 3.060 | 77.53 | 53.4 |
| 2.6 | -3.66 | -2.81 | -1.80 | 10.49 | 11.34 | 26.06 | 2.593 | 3.079 | 81.13 | 53.6 |
| 2.7 | -3.52 | -3.34 | -3.73 | 10.44 | 10.75 | 23.87 | 2.439 | 3.079 | 84.26 | 53.9 |
| 2.8 | -3.78 | -3.66 | -5.05 | 10.44 | 10.09 | 21.74 | 2.295 | 3.070 | 87.14 | 54.4 |
| 2.9 | -4.35 | -4.01 | -6.02 | 10.11 | 9.43 | 19.93 | 2.146 | 3.065 | 90.10 | 55.2 |
| 3.0 | -4.82 | -4.30 | -7.03 | 9.29 | 8.54 | 18.23 | 1.973 | 3.046 | 92.62 | 56.2 |
| 3.1 | -4.87 | -4.28 | -7.95 | 8.31 | 7.54 | 16.23 | 1.792 | 2.985 | 93.78 | 56.6 |
| 3.2 | -4.60 | -3.98 | -8.34 | 7.52 | 6.71 | 13.99 | 1.632 | 2.882 | 93.47 | 56.4 |
| 3.3 | -4.29 | -3.61 | -8.11 | 6.96 | 6.10 | 11.93 | 1.509 | 2.759 | 92.29 | 55.6 |
| 3.4 | -4.03 | -3.25 | -7.49 | 6.51 | 5.62 | 10.32 | 1.420 | 2.634 | 90.78 | 54.5 |
| 3.5 | -3.78 | -2.88 | -6.78 | 6.09 | 5.23 | 9.14 | 1.357 | 2.514 | 89.19 | 53.2 |
| 3.6 | -3.52 | -2.50 | -6.10 | 5.74 | 4.96 | 8.29 | 1.317 | 2.403 | 87.67 | 51.7 |
| 3.7 | -3.28 | -2.17 | -5.52 | 5.46 | 4.83 | 7.66 | 1.295 | 2.309 | 86.61 | 50.1 |
| 3.8 | -3.09 | -1.98 | -5.04 | 5.20 | 4.77 | 7.16 | 1.277 | 2.236 | 86.13 | 49.0 |
| 3.9 | -2.91 | -1.90 | -4.64 | 4.92 | 4.66 | 6.75 | 1.253 | 2.173 | 85.88 | 48.1 |
| 4.0 | -2.70 | -1.84 | -4.29 | 4.66 | 4.48 | 6.39 | 1.227 | 2.109 | 85.51 | 47.1 |
| 4.1 | -2.47 | -1.74 | -3.98 | 4.46 | 4.27 | 6.09 | 1.207 | 2.046 | 85.02 | 46.0 |
| 4.2 | -2.29 | -1.61 | -3.70 | 4.31 | 4.07 | 5.84 | 1.192 | 1.988 | 84.64 | 44.9 |
| 4.3 | -2.16 | -1.46 | -3.49 | 4.14 | 3.91 | 5.65 | 1.178 | 1.938 | 84.47 | 43.9 |
| 4.4 | -2.00 | -1.32 | -3.36 | 3.92 | 3.77 | 5.45 | 1.158 | 1.890 | 84.28 | 43.0 |
| 4.5 | -1.77 | -1.19 | -3.25 | 3.72 | 3.62 | 5.20 | 1.138 | 1.835 | 83.70 | 41.9 |
| 4.6 | -1.50 | -1.03 | -3.11 | 3.60 | 3.48 | 4.93 | 1.128 | 1.775 | 82.76 | 40.4 |
| 4.7 | -1.26 | -0.83 | -2.93 | 3.56 | 3.40 | 4.70 | 1.131 | 1.718 | 81.86 | 38.8 |
| 4.8 | -1.08 | -0.66 | -2.75 | 3.56 | 3.40 | 4.52 | 1.143 | 1.674 | 81.45 | 37.5 |
| 4.9 | -0.93 | -0.57 | -2.61 | 3.57 | 3.43 | 4.38 | 1.154 | 1.644 | 81.63 | 36.6 |
| 5.0 | -0.82 | -0.53 | -2.49 | 3.59 | 3.43 | 4.23 | 1.158 | 1.620 | 82.10 | 35.9 |
| 5.1 | -0.73 | -0.52 | -2.38 | 3.59 | 3.38 | 4.09 | 1.156 | 1.595 | 82.45 | 35.4 |
| 5.2 | -0.62 | -0.46 | -2.27 | 3.58 | 3.30 | 3.95 | 1.153 | 1.565 | 82.47 | 34.7 |
| 5.3 | -0.49 | -0.36 | -2.16 | 3.60 | 3.24 | 3.82 | 1.160 | 1.532 | 82.30 | 33.7 |
| 5.4 | -0.38 | -0.23 | -2.04 | 3.70 | 3.23 | 3.71 | 1.177 | 1.507 | 82.47 | 32.9 |
| 5.5 | -0.35 | -0.13 | -1.94 | 3.85 | 3.28 | 3.63 | 1.197 | 1.497 | 83.45 | 32.5 |
| 5.6 | -0.42 | -0.08 | -1.86 | 3.97 | 3.37 | 3.56 | 1.210 | 1.501 | 85.20 | 32.6 |
| 5.7 | -0.53 | -0.11 | -1.81 | 4.02 | 3.45 | 3.49 | 1.210 | 1.510 | 87.23 | 32.9 |
| 5.8 | -0.62 | -0.17 | -1.77 | 4.01 | 3.50 | 3.41 | 1.201 | 1.515 | 89.04 | 33.2 |
| 5.9 | -0.68 | -0.23 | -1.72 | 4.01 | 3.52 | 3.31 | 1.192 | 1.515 | 90.61 | 33.4 |
| 6.0 | -0.78 | -0.29 | -1.66 | 4.04 | 3.53 | 3.22 | 1.184 | 1.520 | 92.41 | 33.6 |
| 6.1 | -0.93 | -0.37 | -1.60 | 4.03 | 3.53 | 3.15 | 1.169 | 1.528 | 94.48 | 34.1 |
| 6.2 | -1.09 | -0.47 | -1.56 | 3.95 | 3.51 | 3.10 | 1.147 | 1.535 | 96.48 | 34.5 |
| 6.3 | -1.22 | -0.58 | -1.54 | 3.83 | 3.47 | 3.05 | 1.121 | 1.540 | 98.30 | 35.0 |
| 6.4 | -1.32 | -0.69 | -1.55 | 3.68 | 3.41 | 2.98 | 1.089 | 1.541 | 99.94 | 35.6 |
| 6.5 | -1.38 | -0.81 | -1.55 | 3.52 | 3.30 | 2.88 | 1.054 | 1.535 | 101.14 | 36.1 |
| 6.6 | -1.42 | -0.88 | -1.53 | 3.37 | 3.15 | 2.77 | 1.018 | 1.521 | 101.76 | 36.4 |
| 6.7 | -1.43 | -0.91 | -1.50 | 3.22 | 3.01 | 2.67 | 0.988 | 1.501 | 101.94 | 36.5 |
| 6.8 | -1.42 | -0.92 | -1.47 | 3.09 | 2.90 | 2.58 | 0.965 | 1.482 | 102.15 | 36.4 |
| 6.9 | -1.42 | -0.95 | -1.44 | 3.00 | 2.79 | 2.50 | 0.941 | 1.469 | 102.70 | 36.6 |
| 7.0 | -1.46 | -0.98 | -1.42 | 2.89 | 2.66 | 2.39 | 0.910 | 1.454 | 103.16 | 36.9 |
| 7.1 | -1.49 | -0.97 | -1.37 | 2.74 | 2.51 | 2.26 | 0.875 | 1.430 | 102.89 | 37.1 |
| 7.2 | -1.47 | -0.93 | -1.29 | 2.57 | 2.37 | 2.16 | 0.847 | 1.395 | 101.82 | 36.8 |
| 7.3 | -1.41 | -0.86 | -1.20 | 2.41 | 2.26 | 2.09 | 0.829 | 1.359 | 100.51 | 36.1 |
| 7.4 | -1.34 | -0.80 | -1.12 | 2.29 | 2.17 | 2.05 | 0.818 | 1.326 | 99.42 | 35.3 |
| 7.5 | -1.26 | -0.74 | -1.07 | 2.19 | 2.10 | 2.01 | 0.810 | 1.296 | 98.52 | 34.6 |
| 7.6 | -1.17 | -0.68 | -1.03 | 2.11 | 2.03 | 1.96 | 0.804 | 1.267 | 97.60 | 33.8 |
| 7.7 | -1.09 | -0.61 | -0.99 | 2.07 | 1.98 | 1.92 | 0.802 | 1.241 | 96.82 | 33.0 |
| 7.8 | -1.03 | -0.55 | -0.96 | 2.05 | 1.96 | 1.86 | 0.803 | 1.220 | 96.47 | 32.3 |
| 7.9 | -1.01 | -0.52 | -0.91 | 2.03 | 1.95 | 1.80 | 0.800 | 1.205 | 96.47 | 31.9 |
| 8.0 | -1.00 | -0.51 | -0.84 | 1.99 | 1.93 | 1.74 | 0.793 | 1.189 | 96.41 | 31.5 |
| 8.1 | -0.99 | -0.50 | -0.77 | 1.92 | 1.89 | 1.71 | 0.785 | 1.170 | 96.05 | 31.1 |
| 8.2 | -0.96 | -0.47 | -0.70 | 1.85 | 1.83 | 1.69 | 0.779 | 1.148 | 95.44 | 30.5 |
| 8.3 | -0.91 | -0.43 | -0.64 | 1.79 | 1.79 | 1.68 | 0.777 | 1.126 | 94.71 | 29.8 |
| 8.4 | -0.87 | -0.38 | -0.59 | 1.74 | 1.76 | 1.68 | 0.781 | 1.105 | 94.11 | 29.0 |
| 8.5 | -0.83 | -0.33 | -0.55 | 1.70 | 1.75 | 1.70 | 0.788 | 1.091 | 93.96 | 28.3 |
| 8.6 | -0.79 | -0.29 | -0.54 | 1.66 | 1.76 | 1.72 | 0.793 | 1.082 | 94.29 | 27.8 |
| 8.7 | -0.75 | -0.27 | -0.54 | 1.63 | 1.78 | 1.73 | 0.796 | 1.076 | 94.88 | 27.6 |
| 8.8 | -0.72 | -0.28 | -0.55 | 1.61 | 1.80 | 1.73 | 0.798 | 1.074 | 95.78 | 27.5 |
| 8.9 | -0.70 | -0.31 | -0.57 | 1.60 | 1.82 | 1.71 | 0.795 | 1.076 | 97.09 | 27.6 |
| 9.0 | -0.70 | -0.36 | -0.59 | 1.58 | 1.81 | 1.68 | 0.784 | 1.079 | 98.40 | 28.1 |
| 9.1 | -0.70 | -0.40 | -0.60 | 1.55 | 1.77 | 1.64 | 0.768 | 1.076 | 99.21 | 28.5 |
| 9.2 | -0.69 | -0.43 | -0.60 | 1.49 | 1.73 | 1.60 | 0.752 | 1.068 | 99.55 | 28.7 |
| 9.3 | -0.67 | -0.45 | -0.60 | 1.44 | 1.67 | 1.56 | 0.737 | 1.057 | 99.67 | 28.9 |
| 9.4 | -0.64 | -0.47 | -0.60 | 1.40 | 1.61 | 1.53 | 0.723 | 1.045 | 99.60 | 28.9 |
| 9.5 | -0.62 | -0.46 | -0.60 | 1.36 | 1.54 | 1.49 | 0.709 | 1.032 | 99.34 | 28.9 |
| 9.6 | -0.60 | -0.45 | -0.60 | 1.32 | 1.48 | 1.44 | 0.696 | 1.017 | 98.94 | 28.9 |
| 9.7 | -0.56 | -0.43 | -0.60 | 1.28 | 1.44 | 1.39 | 0.684 | 1.001 | 98.43 | 28.8 |
| 9.8 | -0.53 | -0.43 | -0.59 | 1.25 | 1.40 | 1.33 | 0.673 | 0.984 | 97.78 | 28.6 |
| 9.9 | -0.50 | -0.42 | -0.57 | 1.23 | 1.35 | 1.27 | 0.663 | 0.967 | 97.03 | 28.4 |
| 10.0 | -0.48 | -0.40 | -0.54 | 1.21 | 1.29 | 1.21 | 0.653 | 0.948 | 96.11 | 28.1 |
| 10.1 | -0.46 | -0.37 | -0.50 | 1.18 | 1.25 | 1.16 | 0.645 | 0.927 | 94.86 | 27.7 |
| 10.2 | -0.42 | -0.33 | -0.45 | 1.15 | 1.21 | 1.12 | 0.643 | 0.904 | 93.42 | 26.9 |
| 10.5 | -0.38 | -0.27 | -0.32 | 1.12 | 1.15 | 1.10 | 0.650 | 0.863 | 91.83 | 25.0 |
| 11.0 | -0.26 | -0.18 | -0.27 | 1.01 | 1.03 | 1.03 | 0.639 | 0.802 | 89.38 | 23.3 |
| 11.5 | -0.21 | -0.11 | -0.22 | 0.93 | 0.94 | 0.95 | 0.623 | 0.753 | 87.82 | 22.2 |
| 12.0 | -0.18 | -0.04 | -0.15 | 0.87 | 0.88 | 0.85 | 0.611 | 0.707 | 85.99 | 21.1 |
| 12.5 | -0.14 | -0.03 | -0.10 | 0.74 | 0.80 | 0.74 | 0.581 | 0.653 | 82.68 | 20.7 |
| 13.0 | -0.06 | 0.03 | -0.01 | 0.64 | 0.69 | 0.68 | 0.573 | 0.585 | 77.02 | 18.7 |
| 13.5 | 0.05 | 0.10 | 0.05 | 0.56 | 0.61 | 0.60 | 0.572 | 0.514 | 70.30 | 16.4 |
| 14.0 | 0.13 | 0.15 | 0.14 | 0.51 | 0.55 | 0.53 | 0.588 | 0.453 | 64.34 | 13.8 |
| 14.5 | 0.21 | 0.23 | 0.22 | 0.47 | 0.48 | 0.50 | 0.614 | 0.393 | 57.74 | 11.0 |
| 15.0 | 0.31 | 0.34 | 0.31 | 0.48 | 0.46 | 0.50 | 0.670 | 0.359 | 54.55 | 8.1 |
| 15.5 | 0.34 | 0.37 | 0.35 | 0.50 | 0.49 | 0.51 | 0.694 | 0.362 | 56.87 | 7.5 |
| 16.0 | 0.34 | 0.38 | 0.37 | 0.49 | 0.46 | 0.51 | 0.697 | 0.348 | 56.41 | 7.1 |
| 16.5 | 0.36 | 0.41 | 0.37 | 0.46 | 0.42 | 0.48 | 0.697 | 0.327 | 54.68 | 6.7 |
| 17.0 | 0.40 | 0.46 | 0.40 | 0.43 | 0.40 | 0.46 | 0.715 | 0.301 | 51.80 | 5.7 |
| 17.5 | 0.42 | 0.48 | 0.44 | 0.42 | 0.40 | 0.43 | 0.728 | 0.286 | 50.78 | 5.1 |
| 18.0 | 0.45 | 0.52 | 0.46 | 0.39 | 0.40 | 0.43 | 0.743 | 0.274 | 50.03 | 4.6 |
| 18.5 | 0.48 | 0.53 | 0.47 | 0.39 | 0.40 | 0.43 | 0.754 | 0.270 | 50.54 | 4.3 |
| 19.0 | 0.50 | 0.54 | 0.48 | 0.39 | 0.39 | 0.42 | 0.759 | 0.263 | 50.59 | 4.0 |
| 19.5 | 0.51 | 0.55 | 0.49 | 0.38 | 0.38 | 0.40 | 0.763 | 0.253 | 50.08 | 3.8 |
| 20.0 | 0.53 | 0.56 | 0.50 | 0.38 | 0.38 | 0.40 | 0.771 | 0.251 | 50.82 | 3.6 |
| 20.5 | 0.53 | 0.55 | 0.50 | 0.37 | 0.37 | 0.38 | 0.767 | 0.244 | 50.63 | 3.6 |
| 21.0 | 0.53 | 0.56 | 0.51 | 0.36 | 0.36 | 0.36 | 0.769 | 0.235 | 49.92 | 3.4 |
| 21.5 | 0.53 | 0.56 | 0.51 | 0.35 | 0.35 | 0.35 | 0.766 | 0.229 | 49.94 | 3.4 |

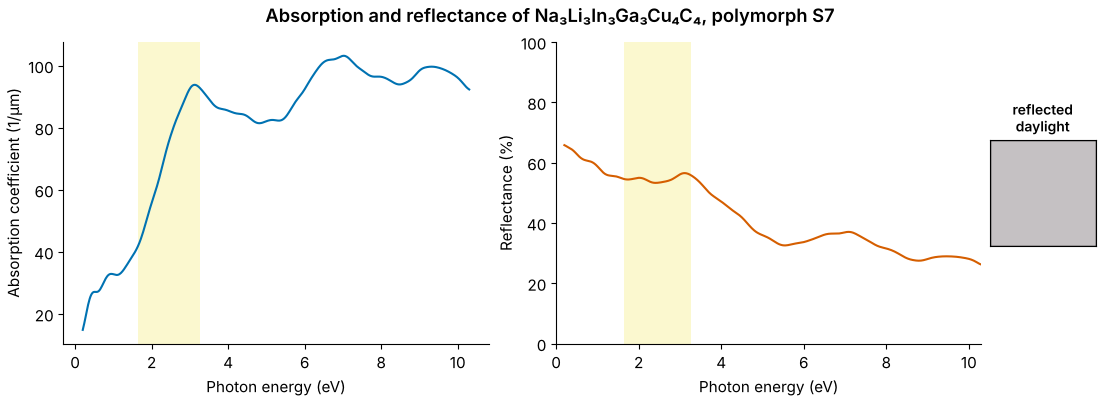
The absorption coefficient of the mean permittivity (left), and the reflectance face on as a mean over polarisations, smoothed by 0.05 eV (middle). Yellow marks the visible range. The square is the colour of reflected daylight.

Reflected daylight has the CIELAB coordinates L* 79, a* 1, b* 0, which is light grey.

#### Energy loss and films

A fast electron loses energy in proportion to −Im(1/ε), which peaks at a plasmon, where ε₁ passes through zero. A peak at which ε₁ stays far from zero comes from transitions between bands, and the main plasmon can lie above the range shown. Local fields, which are left out, move such peaks.

A free-standing film of thickness d passes the share |(1 − r²) e^(iδ) / (1 − r² e^(2iδ))|² of the light, with r = (√ε − 1)/(√ε + 1) and δ = 2π √ε d/λ. The table gives it in %, for the mean permittivity.

| Wavelength (nm) | 5 nm | 20 nm | 50 nm |
| --- | --- | --- | --- |
| 193 | 60.2 | 15.5 | 0.8 |
| 248 | 64.1 | 20.3 | 2.0 |
| 355 | 56.5 | 13.9 | 1.0 |
| 405 | 46.7 | 9.4 | 0.6 |
| 486 | 42.4 | 9.1 | 0.9 |
| 589 | 45.6 | 11.7 | 2.2 |
| 656 | 48.5 | 13.5 | 3.1 |
| 1064 | 61.5 | 22.7 | 7.0 |
| 1550 | 59.0 | 20.4 | 5.9 |
| 2500 | 58.2 | 19.6 | 5.5 |

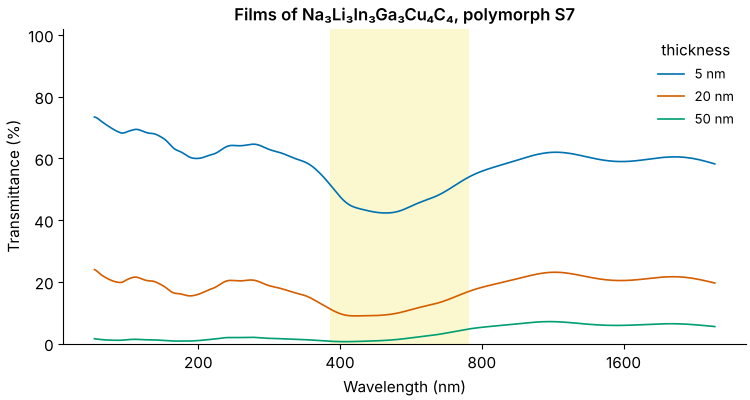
The transmittance of free-standing films of fine grains. Yellow marks the visible range.

#### Error bars

Each value was found again on each mesh alone. Its error bar is their standard deviation. The meshes are close to each other, and all have the same count along a₃, so that covers only part of the sampling's error, and not the smearing, the functional or the assumed damping. Every mesh has the carriers' plasma energies, whose own error is left out.

|  | Value | 2×2×2 | 3×2×2 | 4×3×2 | ± |
| --- | --- | --- | --- | --- | --- |
| Plasma edge along x, where ε₁ first rises through zero (eV) | 0.20 | 0.10 | 0.93 | 13.18 | 7.32 |
| Plasma edge along y, where ε₁ first rises through zero (eV) | 0.16 | 0.20 | 0.19 | 0.11 | 0.05 |
| Reflectance at 193 nm (%) | 35.8 | 37.3 | 34.7 | 35.4 | 1.3 |
| Reflectance at 450 nm (%) | 54.1 | 57.2 | 50.1 | 54.6 | 3.6 |
| Reflectance at 589 nm (%) | 54.8 | 57.5 | 51.4 | 54.9 | 3.1 |
| Reflectance at 1550 nm (%) | 60.6 | 61.0 | 55.7 | 62.1 | 3.4 |

#### Limits

n, k, α, the loss function and the films use the plain mean of ε, which is rough wherever ε₁ has unlike signs along the axes.



Further known sources of error: the limited number of empty bands.

## Fermi surface and conduction of Na3Li3In3Ga3Cu4C4 (S7)

The bands are VASP's, in r²SCAN, with a Hubbard U where the polymorph has one.

The values are those of state S7, which stands for the polymorph.

The cell, in Å, is the one relaxed in r²SCAN+rVV10, with 60 atoms. Tensors are in its Cartesian frame.

```
    6.3259     0.0028    -0.0089
   -1.9818     9.1279    -0.0254
   -2.0319    -1.0274    17.4530
```

The density was found in r²SCAN without spin polarisation or U, in VASP, with plane waves to 500 eV on a 5×4×2 mesh. The levels were then calculated on a 12×8×4 mesh, at 196 distinct points, and BoltzTraP2's Fourier series carried them to an 81×55×27 one. All that took 10700 s on 60 CPUs (AMD EPYC). These are the levels of the 8 bands that come nearest to the Fermi level, in eV from VASP's value of it, at the 120 points where one is nearest.

| k | Band 249 | Band 250 | Band 251 | Band 252 | Band 253 | Band 254 | Band 255 | Band 256 |
| --- | --- | --- | --- | --- | --- | --- | --- | --- |
| (0.083, 0.25, 0) | −0.868 | −0.699 | −0.260 | −0.189 | 0.001 | 0.195 | 0.323 | 0.594 |
| (0, 0.25, 0.25) | −0.841 | −0.684 | −0.511 | −0.350 | −0.134 | 0.001 | 0.222 | 0.400 |
| (−0.083, −0.25, 0.25) | −0.869 | −0.700 | −0.260 | −0.189 | 0.001 | 0.200 | 0.322 | 0.599 |
| (0.083, 0.25, 0.5) | −0.870 | −0.703 | −0.259 | −0.187 | 0.001 | 0.198 | 0.324 | 0.596 |
| (0, 0.25, 0) | −0.840 | −0.682 | −0.512 | −0.350 | −0.136 | 0.002 | 0.222 | 0.397 |
| (0.083, 0.25, 0.25) | −0.869 | −0.702 | −0.259 | −0.187 | 0.002 | 0.193 | 0.325 | 0.592 |
| (0.167, 0, 0) | −0.729 | −0.603 | −0.529 | −0.347 | −0.208 | 0.004 | 0.296 | 0.426 |
| (−0.333, 0.125, 0.5) | −0.667 | −0.482 | −0.373 | −0.004 | 0.098 | 0.342 | 0.523 | 0.584 |
| (−0.417, 0.25, 0) | −0.333 | −0.246 | −0.005 | 0.125 | 0.322 | 0.366 | 0.552 | 0.826 |
| (0, 0.375, 0) | −0.956 | −0.733 | −0.535 | −0.316 | 0.005 | 0.073 | 0.416 | 0.670 |
| (−0.417, 0.25, 0.25) | −0.333 | −0.248 | −0.005 | 0.125 | 0.322 | 0.367 | 0.558 | 0.827 |
| (0, 0.375, 0.25) | −0.958 | −0.734 | −0.535 | −0.316 | 0.005 | 0.076 | 0.415 | 0.669 |
| (0, −0.375, 0.25) | −0.956 | −0.732 | −0.539 | −0.320 | 0.005 | 0.077 | 0.418 | 0.670 |
| (0.417, −0.25, 0.25) | −0.332 | −0.243 | −0.005 | 0.125 | 0.320 | 0.370 | 0.550 | 0.821 |
| (0.5, −0.125, 0.25) | −0.306 | −0.196 | 0.005 | 0.204 | 0.365 | 0.504 | 0.695 | 0.887 |
| (0.5, 0.125, 0.5) | −0.305 | −0.195 | 0.005 | 0.202 | 0.363 | 0.508 | 0.692 | 0.884 |
| (0, 0.25, 0.5) | −0.838 | −0.686 | −0.514 | −0.355 | −0.135 | 0.005 | 0.222 | 0.403 |
| (0, 0.375, 0.5) | −0.958 | −0.734 | −0.539 | −0.320 | 0.005 | 0.080 | 0.418 | 0.669 |
| (0.333, 0.375, 0.5) | −0.495 | −0.295 | −0.144 | 0.005 | 0.266 | 0.638 | 0.855 | 1.098 |
| (−0.167, 0, 0.25) | −0.731 | −0.605 | −0.530 | −0.348 | −0.207 | 0.006 | 0.294 | 0.428 |
| (−0.417, 0.25, 0.5) | −0.332 | −0.245 | −0.006 | 0.125 | 0.319 | 0.371 | 0.556 | 0.822 |
| (0.5, 0.125, 0) | −0.308 | −0.198 | 0.007 | 0.204 | 0.365 | 0.502 | 0.694 | 0.889 |
| (0.5, 0.125, 0.25) | −0.307 | −0.196 | 0.007 | 0.202 | 0.363 | 0.505 | 0.692 | 0.887 |
| (0.333, 0.375, 0.25) | −0.496 | −0.293 | −0.144 | 0.007 | 0.267 | 0.630 | 0.862 | 1.111 |
| (0, −0.25, 0.25) | −0.837 | −0.684 | −0.515 | −0.355 | −0.136 | 0.007 | 0.222 | 0.400 |
| (−0.083, 0.25, 0.25) | −0.816 | −0.785 | −0.675 | −0.554 | −0.272 | −0.008 | 0.259 | 0.471 |
| (−0.333, 0.125, 0.25) | −0.668 | −0.482 | −0.373 | −0.009 | 0.099 | 0.344 | 0.521 | 0.583 |
| (−0.333, −0.375, 0.25) | −0.492 | −0.295 | −0.143 | 0.010 | 0.267 | 0.635 | 0.853 | 1.093 |
| (0.333, −0.125, 0.25) | −0.668 | −0.483 | −0.374 | −0.010 | 0.101 | 0.339 | 0.522 | 0.579 |
| (−0.083, 0.25, 0.5) | −0.815 | −0.784 | −0.674 | −0.556 | −0.272 | −0.010 | 0.257 | 0.467 |
| (−0.083, 0.25, 0) | −0.813 | −0.787 | −0.677 | −0.552 | −0.274 | −0.011 | 0.259 | 0.469 |
| (0.167, 0, 0.25) | −0.730 | −0.603 | −0.528 | −0.347 | −0.210 | 0.011 | 0.294 | 0.419 |
| (0.333, 0.375, 0) | −0.492 | −0.293 | −0.143 | 0.013 | 0.267 | 0.627 | 0.860 | 1.107 |
| (0.167, 0, 0.5) | −0.732 | −0.605 | −0.529 | −0.348 | −0.209 | 0.013 | 0.292 | 0.421 |
| (0.083, −0.25, 0.25) | −0.813 | −0.786 | −0.676 | −0.554 | −0.274 | −0.014 | 0.257 | 0.464 |
| (−0.333, 0.125, 0) | −0.669 | −0.483 | −0.375 | −0.015 | 0.102 | 0.341 | 0.519 | 0.578 |
| (0.25, 0.5, 0.25) | −0.784 | −0.614 | −0.361 | −0.252 | 0.016 | 0.272 | 0.633 | 0.991 |
| (−0.25, 0.125, 0.5) | −0.794 | −0.594 | −0.495 | −0.192 | −0.016 | 0.069 | 0.287 | 0.474 |
| (0.5, 0.5, 0) | −0.432 | −0.017 | 0.260 | 0.513 | 0.653 | 0.774 | 0.951 | 0.983 |
| (0.25, 0.5, 0) | −0.784 | −0.613 | −0.360 | −0.252 | 0.018 | 0.272 | 0.642 | 0.995 |
| (−0.25, 0.125, 0.25) | −0.794 | −0.588 | −0.495 | −0.192 | −0.018 | 0.070 | 0.290 | 0.474 |
| (0.5, 0.5, 0.25) | −0.438 | −0.018 | 0.258 | 0.498 | 0.652 | 0.771 | 0.950 | 0.985 |
| (0.25, 0.5, 0.5) | −0.782 | −0.615 | −0.366 | −0.252 | 0.018 | 0.276 | 0.634 | 0.999 |
| (0.5, 0.5, 0.5) | −0.444 | −0.019 | 0.257 | 0.483 | 0.651 | 0.768 | 0.949 | 0.987 |
| (−0.25, 0.5, 0.25) | −0.782 | −0.614 | −0.366 | −0.252 | 0.020 | 0.276 | 0.643 | 1.002 |
| (0.25, −0.125, 0.25) | −0.793 | −0.594 | −0.492 | −0.198 | −0.020 | 0.069 | 0.291 | 0.470 |
| (−0.25, 0.125, 0) | −0.794 | −0.588 | −0.492 | −0.198 | −0.022 | 0.070 | 0.294 | 0.470 |
| (−0.167, 0.125, 0.25) | −0.857 | −0.776 | −0.542 | −0.329 | −0.135 | −0.034 | 0.142 | 0.308 |
| (−0.167, 0.125, 0) | −0.857 | −0.775 | −0.543 | −0.328 | −0.138 | −0.035 | 0.143 | 0.308 |
| (−0.167, 0.125, 0.5) | −0.858 | −0.777 | −0.546 | −0.329 | −0.132 | −0.035 | 0.140 | 0.305 |
| (0.333, 0.5, 0.5) | −0.710 | −0.282 | −0.216 | 0.035 | 0.356 | 0.628 | 0.693 | 0.962 |
| (0.167, −0.125, 0.25) | −0.857 | −0.776 | −0.548 | −0.328 | −0.135 | −0.036 | 0.141 | 0.305 |
| (0.333, 0.5, 0.25) | −0.709 | −0.282 | −0.210 | 0.037 | 0.355 | 0.625 | 0.690 | 0.965 |
| (−0.333, 0.5, 0.25) | −0.712 | −0.281 | −0.217 | 0.038 | 0.359 | 0.625 | 0.698 | 0.958 |
| (−0.417, 0.125, 0.5) | −0.368 | −0.330 | −0.080 | 0.039 | 0.293 | 0.438 | 0.555 | 0.706 |
| (−0.083, 0.375, 0.5) | −1.023 | −0.705 | −0.676 | −0.389 | −0.102 | 0.039 | 0.428 | 0.624 |
| (0.333, 0.5, 0) | −0.711 | −0.281 | −0.210 | 0.040 | 0.357 | 0.622 | 0.694 | 0.962 |
| (−0.417, 0.125, 0.25) | −0.368 | −0.331 | −0.083 | 0.040 | 0.289 | 0.436 | 0.552 | 0.710 |
| (−0.417, 0.125, 0) | −0.368 | −0.331 | −0.083 | 0.041 | 0.288 | 0.429 | 0.554 | 0.712 |
| (0.083, −0.375, 0.25) | −1.021 | −0.706 | −0.676 | −0.389 | −0.104 | 0.041 | 0.429 | 0.621 |
| (0.417, −0.125, 0.25) | −0.368 | −0.330 | −0.080 | 0.041 | 0.292 | 0.431 | 0.557 | 0.708 |
| (−0.083, 0.375, 0.25) | −1.026 | −0.703 | −0.677 | −0.385 | −0.104 | 0.045 | 0.430 | 0.618 |
| (−0.417, −0.125, 0.25) | −0.326 | −0.191 | −0.045 | 0.103 | 0.239 | 0.570 | 0.821 | 1.013 |
| (0.417, 0.125, 0) | −0.325 | −0.193 | −0.046 | 0.104 | 0.239 | 0.571 | 0.820 | 1.014 |
| (−0.083, 0.375, 0) | −1.024 | −0.703 | −0.676 | −0.384 | −0.106 | 0.047 | 0.431 | 0.615 |
| (0.417, 0.125, 0.25) | −0.323 | −0.192 | −0.047 | 0.103 | 0.239 | 0.575 | 0.818 | 1.015 |
| (0.083, 0.5, 0.25) | −0.889 | −0.770 | −0.475 | −0.274 | −0.095 | 0.047 | 0.506 | 0.904 |
| (0.417, 0.125, 0.5) | −0.324 | −0.190 | −0.047 | 0.103 | 0.240 | 0.574 | 0.819 | 1.014 |
| (0.083, 0.5, 0.5) | −0.888 | −0.772 | −0.475 | −0.276 | −0.094 | 0.048 | 0.511 | 0.907 |
| (0.083, 0.5, 0) | −0.888 | −0.771 | −0.474 | −0.270 | −0.095 | 0.049 | 0.503 | 0.902 |
| (−0.083, 0.5, 0.25) | −0.888 | −0.772 | −0.474 | −0.272 | −0.094 | 0.049 | 0.508 | 0.904 |
| (0.25, 0, 0.5) | −0.740 | −0.634 | −0.420 | −0.151 | −0.049 | 0.238 | 0.486 | 0.586 |
| (−0.25, 0.375, 0.25) | −0.866 | −0.619 | −0.365 | −0.283 | −0.050 | 0.243 | 0.543 | 0.804 |
| (−0.25, 0.375, 0.5) | −0.866 | −0.618 | −0.360 | −0.286 | −0.050 | 0.241 | 0.538 | 0.802 |
| (0.25, 0, 0.25) | −0.737 | −0.634 | −0.424 | −0.151 | −0.051 | 0.240 | 0.488 | 0.581 |
| (−0.25, 0.375, 0) | −0.862 | −0.617 | −0.366 | −0.285 | −0.052 | 0.242 | 0.539 | 0.802 |
| (−0.25, 0, 0.25) | −0.740 | −0.632 | −0.419 | −0.153 | −0.052 | 0.230 | 0.488 | 0.594 |
| (0.25, −0.375, 0.25) | −0.862 | −0.617 | −0.361 | −0.287 | −0.052 | 0.240 | 0.534 | 0.800 |
| (0.25, 0, 0) | −0.737 | −0.632 | −0.423 | −0.153 | −0.053 | 0.232 | 0.490 | 0.589 |
| (−0.167, 0.5, 0.25) | −0.906 | −0.757 | −0.493 | −0.404 | −0.055 | 0.250 | 0.463 | 0.833 |
| (0.5, 0, 0.25) | −0.269 | −0.171 | 0.056 | 0.223 | 0.487 | 0.541 | 0.598 | 0.841 |
| (0.5, 0, 0.5) | −0.266 | −0.170 | 0.056 | 0.222 | 0.488 | 0.540 | 0.596 | 0.832 |
| (0.5, 0, 0) | −0.272 | −0.171 | 0.057 | 0.223 | 0.485 | 0.542 | 0.600 | 0.850 |
| (0.167, −0.375, 0.25) | −0.891 | −0.767 | −0.646 | −0.479 | −0.148 | 0.057 | 0.454 | 0.816 |
| (0.167, 0.5, 0.5) | −0.907 | −0.758 | −0.496 | −0.404 | −0.057 | 0.243 | 0.462 | 0.836 |
| (−0.167, 0.375, 0.5) | −0.893 | −0.765 | −0.645 | −0.482 | −0.145 | 0.058 | 0.455 | 0.820 |
| (0.167, 0.5, 0) | −0.906 | −0.756 | −0.495 | −0.402 | −0.059 | 0.252 | 0.466 | 0.820 |
| (0.167, −0.25, 0.25) | −0.932 | −0.811 | −0.519 | −0.430 | −0.205 | 0.059 | 0.304 | 0.455 |
| (−0.167, 0.375, 0) | −0.890 | −0.765 | −0.645 | −0.480 | −0.147 | 0.060 | 0.460 | 0.817 |
| (−0.167, 0.375, 0.25) | −0.892 | −0.764 | −0.645 | −0.483 | −0.143 | 0.061 | 0.462 | 0.820 |
| (0.167, 0.5, 0.25) | −0.906 | −0.758 | −0.497 | −0.402 | −0.061 | 0.246 | 0.464 | 0.823 |
| (−0.167, 0.25, 0) | −0.931 | −0.811 | −0.518 | −0.432 | −0.205 | 0.062 | 0.308 | 0.458 |
| (−0.167, 0.25, 0.5) | −0.939 | −0.812 | −0.514 | −0.429 | −0.204 | 0.063 | 0.304 | 0.456 |
| (−0.167, 0.25, 0.25) | −0.937 | −0.812 | −0.514 | −0.431 | −0.204 | 0.065 | 0.308 | 0.460 |
| (0, 0.125, 0.25) | −0.874 | −0.736 | −0.711 | −0.408 | −0.304 | −0.069 | 0.178 | 0.285 |
| (0, −0.125, 0.25) | −0.874 | −0.737 | −0.713 | −0.413 | −0.311 | −0.069 | 0.181 | 0.290 |
| (0, 0.125, 0.5) | −0.874 | −0.739 | −0.712 | −0.412 | −0.307 | −0.069 | 0.178 | 0.289 |
| (0, 0.125, 0) | −0.873 | −0.735 | −0.712 | −0.408 | −0.308 | −0.070 | 0.180 | 0.286 |
| (0.083, 0.125, 0) | −0.840 | −0.665 | −0.493 | −0.412 | −0.087 | 0.070 | 0.220 | 0.397 |
| (−0.083, −0.125, 0.25) | −0.841 | −0.668 | −0.493 | −0.417 | −0.088 | 0.070 | 0.225 | 0.398 |
| (0.083, 0.125, 0.25) | −0.837 | −0.665 | −0.493 | −0.414 | −0.083 | 0.071 | 0.216 | 0.401 |
| (0.333, −0.25, 0.25) | −0.538 | −0.357 | −0.171 | −0.081 | 0.071 | 0.225 | 0.396 | 0.738 |
| (0.083, 0.125, 0.5) | −0.839 | −0.669 | −0.493 | −0.419 | −0.084 | 0.071 | 0.222 | 0.403 |
| (−0.333, 0.25, 0.5) | −0.542 | −0.356 | −0.169 | −0.081 | 0.071 | 0.226 | 0.407 | 0.741 |
| (−0.333, 0.25, 0) | −0.538 | −0.357 | −0.175 | −0.081 | 0.072 | 0.226 | 0.400 | 0.740 |
| (0, 0.5, 0) | −0.939 | −0.879 | −0.478 | −0.341 | 0.072 | 0.280 | 0.469 | 0.616 |
| (−0.333, 0.25, 0.25) | −0.542 | −0.356 | −0.173 | −0.081 | 0.073 | 0.227 | 0.411 | 0.743 |
| (0, 0.5, 0.25) | −0.938 | −0.881 | −0.478 | −0.343 | 0.075 | 0.281 | 0.472 | 0.617 |
| (0, 0.5, 0.5) | −0.937 | −0.884 | −0.479 | −0.346 | 0.077 | 0.282 | 0.476 | 0.617 |
| (0.5, 0.375, 0.5) | −0.517 | 0.083 | 0.231 | 0.425 | 0.522 | 0.711 | 0.828 | 0.986 |
| (0.5, 0.375, 0.25) | −0.512 | 0.084 | 0.235 | 0.430 | 0.528 | 0.710 | 0.830 | 0.990 |
| (−0.083, −0.375, 0.25) | −0.829 | −0.687 | −0.463 | −0.273 | 0.084 | 0.217 | 0.527 | 0.752 |
| (0.083, 0.375, 0) | −0.827 | −0.685 | −0.464 | −0.272 | 0.085 | 0.215 | 0.518 | 0.755 |
| (0.083, 0.375, 0.25) | −0.829 | −0.684 | −0.464 | −0.274 | 0.085 | 0.214 | 0.519 | 0.756 |
| (0.5, −0.375, 0.25) | −0.513 | 0.085 | 0.236 | 0.428 | 0.519 | 0.712 | 0.831 | 0.982 |
| (0.083, 0.375, 0.5) | −0.831 | −0.685 | −0.463 | −0.274 | 0.085 | 0.216 | 0.529 | 0.754 |
| (0.5, 0.375, 0) | −0.509 | 0.086 | 0.240 | 0.433 | 0.526 | 0.710 | 0.833 | 0.986 |
| (0.333, −0.375, 0.25) | −0.579 | −0.440 | −0.208 | 0.086 | 0.209 | 0.411 | 0.724 | 0.855 |
| (−0.417, 0.375, 0) | −0.365 | −0.179 | 0.089 | 0.328 | 0.395 | 0.606 | 0.769 | 0.906 |
| (−0.333, 0.375, 0) | −0.580 | −0.439 | −0.211 | 0.089 | 0.208 | 0.418 | 0.729 | 0.855 |

For the density VASP printed:

```
       N       E                     dE             d eps       ncg     rms          rms(c)
DAV:   1    -0.628974420038E+03   -0.62897E+03   -0.13354E+01 23175   0.385E+01    0.116E+01
DAV:   2    -0.628531472570E+03    0.44295E+00   -0.14453E+01 25095   0.374E+01    0.933E+00
DAV:   3    -0.627598854679E+03    0.93262E+00   -0.44861E+00 25740   0.283E+01    0.322E+00
DAV:   4    -0.627577100012E+03    0.21755E-01   -0.77964E-01 25320   0.710E+00    0.227E+00
DAV:   5    -0.627585054373E+03   -0.79544E-02   -0.25058E-01 27705   0.341E+00    0.199E+00
DAV:   6    -0.627585173635E+03   -0.11926E-03   -0.12097E-01 25350   0.387E+00    0.112E+00
DAV:   7    -0.627581596436E+03    0.35772E-02   -0.61933E-02 28080   0.355E+00    0.680E-01
DAV:   8    -0.627581255188E+03    0.34125E-03   -0.23075E-02 26805   0.152E+00    0.419E-01
DAV:   9    -0.627580744468E+03    0.51072E-03   -0.79132E-03 24360   0.828E-01    0.218E-01
DAV:  10    -0.627580655367E+03    0.89101E-04   -0.34675E-03 25935   0.479E-01    0.139E-01
DAV:  11    -0.627580595633E+03    0.59734E-04   -0.94223E-04 19800   0.303E-01    0.926E-02
DAV:  12    -0.627580588377E+03    0.72566E-05   -0.25785E-04 12315   0.169E-01    0.496E-02
DAV:  13    -0.627580542182E+03    0.46195E-04   -0.17185E-04 10800   0.182E-01    0.282E-02
DAV:  14    -0.627580539680E+03    0.25023E-05   -0.79398E-05  9735   0.133E-01
   1 F= -.62758054E+03 E0= -.62756397E+03  d E =-.331478E-01
```

### The Fermi surface

Counting the electrons on the fine mesh at 300 K puts the Fermi level −7 meV from VASP's. The sheets are:

| Band | Share of the zone filled | States per eV and cell | Speed (10⁶ m/s) | Width (eV) |
| --- | --- | --- | --- | --- |
| 250 | 0.979 | 0.528 | 0.49 | 0.97 |
| 251 | 0.839 | 1.66 | 0.45 | 1.00 |
| 252 | 0.698 | 1.63 | 0.45 | 1.13 |
| 253 | 0.359 | 2.47 | 0.41 | 1.09 |
| 254 | 0.124 | 2.27 | 0.27 | 1.11 |

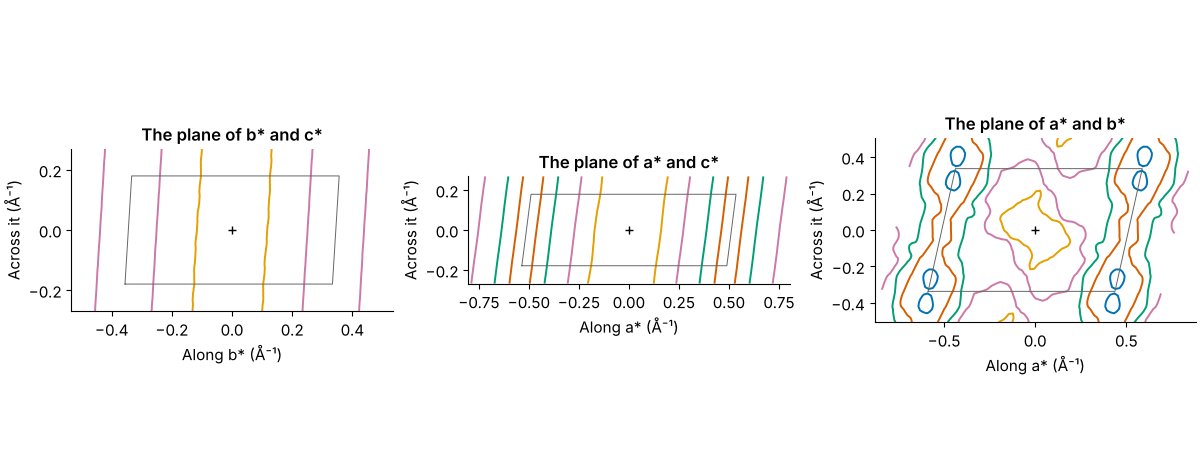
The Fermi surface of Na3Li3In3Ga3Cu4C4 (S7), cut by three planes through Γ, which the cross marks. The grey outline is one cell of the reciprocal lattice, whose a*, b* and c* lie along the Cartesian directions (0.97, 0.21, 0.13), (0.00, 1.00, 0.06) and (0.00, 0.00, 1.00). Colours tell the bands apart.

### Conduction

With one time τ between collisions, σ/τ = e² ∑ vv (−∂f/∂E) over a unit volume. At 300 K, in 10¹⁹ S/(m s), it is:

```
   14.975     1.003    -0.024
    1.003     7.009    -0.022
   -0.024    -0.022     0.005
```

Each principal value gives a plasma energy ħ√(σ/τε₀). With one free path λ instead, σ/λ is the same sum with each term over its speed. In 10¹⁴ S/m² it is:

```
    3.228     0.208    -0.005
    0.208     1.620    -0.005
   -0.005    -0.005     0.002
```

5 bands cross the Fermi level, with 0.14 states per eV and atom and a root mean square speed of 0.40×10⁶ m/s. The unscreened plasma energies along the principal axes are 0.048, 1.8 and 2.7 eV. The product of the resistivity and the free path is 62×10⁻¹⁶ Ω m², the inverse of the mean σ/λ, which is for grains side by side.

| T (K) | Fermi level (meV) | States per eV and atom | σ/τ (S/(m s)) | σ/τ on the coarser mesh | S (μV/K) | S on the coarser mesh |
| --- | --- | --- | --- | --- | --- | --- |
| 300 | −7 | 0.143 | 7.33×10¹⁹ | 6.03×10¹⁹ | −3.2 | −1.4 |
| 600 | −7 | 0.140 | 7.31×10¹⁹ | 5.87×10¹⁹ | −6.8 | −2.0 |
| 900 | −6 | 0.143 | 7.28×10¹⁹ | 5.73×10¹⁹ | −8.9 | −3.5 |

### Limits

The crystal conducts over twenty times worse along (0.00, 0.00, 1.00) than across it, so band transport hardly applies that way. A mesh twice as coarse, on the same density, changes the mean σ/τ by 18%, and a Fourier series smooths the places where bands cross. Spin–orbit coupling is left out. The time between collisions wasn't calculated, since that needs the coupling to phonons, so no resistivity is predicted. One time for all carriers often gives a metal's Seebeck coefficient the wrong sign.
